# Simulated properties of Bi3SbW3I32, polymorph F3

The nominal charges in Bi3SbW3I32 are Bi +3, Sb +5, W +6 and I -1. A structure search gave the polymorphs and their orderings their names. “The learned potential” is the interatomic potential of that search. Our DFT code, like VASP, is a plane-wave DFT code. These logs supplement a report on the compound, whose other calculations supply the inputs that aren't derived here.

F3-1, one ordering of polymorph F3, as relaxed in r²SCAN+rVV10 with no U, in fractional coordinates:
P1; a 11.688, b 11.738, c 13.861, α 100.7, β 93.4, γ 118.9
Bi 0.383 0.644 0.009
Bi 0.955 0.343 0.006
Bi 0.515 0.083 0.043
Sb 0.688 0.526 0.018
W 0.668 0.500 0.522
W 0.342 0.837 0.533
W 0.990 0.165 0.505
I 0.135 0.025 0.163
I 0.611 0.662 0.643
I 0.930 0.595 0.145
I 0.918 0.299 0.631
I 0.958 0.131 0.864
I 0.916 0.633 0.632
I 0.800 0.163 0.143
I 0.214 0.441 0.140
I 0.054 0.990 0.357
I 0.664 0.253 0.888
I 0.223 0.008 0.966
I 0.116 0.563 0.890
I 0.928 0.963 0.593
I 0.658 0.738 0.142
I 0.522 0.846 0.889
I 0.533 0.329 0.169
I 0.822 0.678 0.887
I 0.403 0.887 0.174
I 0.407 0.426 0.878
I 0.268 0.965 0.679
I 0.270 0.641 0.632
I 0.733 0.336 0.407
I 0.423 0.367 0.412
I 0.079 0.334 0.389
I 0.427 0.708 0.401
I 0.751 0.021 0.390
I 0.747 0.659 0.396
I 0.399 0.030 0.440
I 0.234 0.273 0.604
I 0.591 0.974 0.641
I 0.587 0.330 0.643
I 0.098 0.694 0.422
Bi has 6 I at 2.89–3.36 Å; Sb has 6 I at 2.79–3.35 Å; W has 6 I at 2.57–3.03 Å; I–I contacts of 2.94–2.98 Å.
By those neighbours, the Bi polyhedra share edges with one another and form chains; no two Sb share an anion; no two W share an anion. All the bonds between cations and anions together form isolated groups and sheets.

F3-3, an ordering of polymorph F3, as relaxed in r²SCAN+rVV10 with no U, in fractional coordinates:
P1; a 11.670, b 11.728, c 13.830, α 100.5, β 93.5, γ 119.0
Bi 0.960 0.346 0.009
Bi 0.513 0.080 0.043
Bi 0.686 0.523 0.015
Sb 0.384 0.646 0.010
W 0.669 0.501 0.521
W 0.342 0.837 0.534
W 0.990 0.166 0.506
I 0.134 0.026 0.162
I 0.609 0.660 0.641
I 0.936 0.595 0.147
I 0.918 0.299 0.632
I 0.958 0.131 0.865
I 0.916 0.632 0.630
I 0.800 0.161 0.143
I 0.218 0.439 0.139
I 0.054 0.990 0.357
I 0.664 0.251 0.887
I 0.223 0.009 0.965
I 0.121 0.565 0.891
I 0.928 0.963 0.594
I 0.651 0.738 0.144
I 0.521 0.840 0.891
I 0.533 0.328 0.166
I 0.829 0.685 0.883
I 0.398 0.884 0.173
I 0.404 0.433 0.878
I 0.269 0.966 0.679
I 0.269 0.640 0.633
I 0.731 0.334 0.406
I 0.422 0.366 0.411
I 0.077 0.334 0.389
I 0.426 0.708 0.402
I 0.750 0.021 0.391
I 0.747 0.660 0.394
I 0.400 0.030 0.440
I 0.235 0.273 0.604
I 0.591 0.973 0.642
I 0.587 0.330 0.644
I 0.097 0.694 0.423
Bi has 6 I at 2.88–3.33 Å; Sb has 6 I at 2.93–3.21 Å; W has 6 I at 2.57–3.04 Å; I–I contacts of 2.93–2.98 Å.
By those neighbours, the Bi polyhedra share edges with one another and form isolated groups; no two Sb share an anion; no two W share an anion. All the bonds between cations and anions together form isolated groups and sheets.

A calculation below may use another cell or other axes, or relax the structure again.

## Charges and bonding of Bi3SbW3I32 in polymorph F3

Values are for ordering F3-1 (P1) alone. It stands for 90% of this polymorph's weight at 300 K, which includes any orderings that have no DFT of their own.

Bader's analysis divides space at the surfaces across which the electron density has no gradient, so that each nucleus has a basin. The basins were found in the density of all electrons, rebuilt from the projector-augmented waves, with the weights of Yu and Trinkle in critic2. The smooth valence density was then added up in them, since a grid can't resolve the cusps at the nuclei.

The cell has 39 atoms, and these vectors in Å, which fix the axes x, y and z and all fractional coordinates: a₁ = (11.6878, 0.0285, 0.0235); a₂ = (-5.7049, 10.2580, 0.0124); a₃ = (-0.8508, -3.4411, 13.3996). The density is that of r²SCAN+rVV10 in VASP at 600 eV, on a 3×3×2 mesh of k-points, and is tabulated on a grid of 180×180×200 points.

```
       N       E                     dE             d eps       ncg     rms          rms(c)
DAV:   1    -0.115094555201E+04   -0.11509E+04   -0.13879E+01  5460   0.147E+01    0.615E+01
DAV:   2    -0.114861792061E+04    0.23276E+01   -0.75141E+00  5536   0.982E+00    0.336E+01
DAV:   3    -0.115603908242E+04   -0.74212E+01   -0.31695E+01  6124   0.159E+01    0.408E+01
DAV:   4    -0.114776876803E+04    0.82703E+01   -0.12322E+01  5568   0.872E+00    0.122E+01
DAV:   5    -0.114593520053E+04    0.18336E+01   -0.32927E+00  6496   0.613E+00    0.723E+00
DAV:   6    -0.114575970288E+04    0.17550E+00   -0.11627E+00  5756   0.217E+00    0.520E+00
DAV:   7    -0.114573589034E+04    0.23813E-01   -0.19069E-01  6472   0.137E+00    0.436E+00
DAV:   8    -0.114564515927E+04    0.90731E-01   -0.57421E-02  5376   0.530E-01    0.318E+00
DAV:   9    -0.114551305041E+04    0.13211E+00   -0.14401E-01  5736   0.837E-01    0.201E+00
DAV:  10    -0.114550755439E+04    0.54960E-02   -0.12307E-01  5840   0.707E-01    0.934E-01
DAV:  11    -0.114550448698E+04    0.30674E-02   -0.33534E-02  6380   0.530E-01    0.695E-01
DAV:  12    -0.114550713802E+04   -0.26510E-02   -0.11783E-02  5272   0.231E-01    0.595E-01
DAV:  13    -0.114550670848E+04    0.42954E-03   -0.10896E-03  5692   0.146E-01    0.563E-01
DAV:  14    -0.114550654960E+04    0.15888E-03   -0.18286E-03  4652   0.101E-01    0.386E-01
DAV:  15    -0.114550658872E+04   -0.39124E-04   -0.44731E-04  6068   0.644E-02    0.388E-01
DAV:  16    -0.114550655289E+04    0.35832E-04   -0.85962E-05  4324   0.335E-02    0.307E-01
DAV:  17    -0.114550656520E+04   -0.12305E-04   -0.34812E-05  3480   0.253E-02    0.269E-01
DAV:  18    -0.114550654153E+04    0.23670E-04   -0.32537E-05  3224   0.384E-02    0.114E-01
DAV:  19    -0.114550654550E+04   -0.39734E-05   -0.10035E-05  2360   0.295E-02
   1 F= -.11455065E+04 E0= -.11455065E+04  d E =-.190181E-11
```

This is critic2's table, with the atoms in order of atomic number. Volumes are in bohr³, each of 0.14818 Å³. The last column has the valence electrons in each basin, and the columns cp, ncp and mult, which label the sites, aren't used. Nor are Pop and Lap, the sums of the whole density and its Laplacian, which the cusps spoil.

```
* Integrated atomic properties
# Integrable properties 1 to 4
# Id   cp   ncp   Name  Z   mult     Volume            Pop             Lap          electrons
  1    1    1      Sb   51  --   1.63565711E+02  4.80961759E+01  2.45324278E-01  1.39782783E+01
  2    2    2      I    53  --   3.37319430E+02  5.09009145E+01 -6.05121423E+00  6.97024400E+00
  3    3    3      I    53  --   2.85993191E+02  5.13473696E+01  2.17472106E+00  7.21332313E+00
  4    4    4      I    53  --   3.37334148E+02  5.21436202E+01 -2.94517373E-01  7.37255926E+00
  5    5    5      I    53  --   2.80865674E+02  5.19682289E+01  4.58271504E+00  7.12514438E+00
  6    6    6      I    53  --   3.85774237E+02  5.16073095E+01  8.16981439E-02  7.37918605E+00
  7    7    7      I    53  --   2.87776515E+02  5.16050859E+01  1.55864644E+01  7.25501734E+00
  8    8    8      I    53  --   3.37308761E+02  5.14909287E+01  3.96735274E+00  7.38272492E+00
  9    9    9      I    53  --   3.49300478E+02  5.20955423E+01 -2.82738305E+00  7.38484582E+00
  10   10   10     I    53  --   2.78594824E+02  5.13936889E+01  8.39935307E+00  7.20207512E+00
  11   11   11     I    53  --   3.08111341E+02  5.13848872E+01 -8.86505714E-01  7.39791242E+00
  12   12   12     I    53  --   3.49956748E+02  5.19573652E+01  1.98625082E+00  7.21846077E+00
  13   13   13     I    53  --   3.40781536E+02  5.20297881E+01 -9.89312169E-02  7.38425032E+00
  14   14   14     I    53  --   2.76933987E+02  5.12456851E+01 -7.44605862E+00  7.20526077E+00
  15   15   15     I    53  --   3.27707078E+02  5.12575327E+01 -7.72847441E-01  7.34306152E+00
  16   16   16     I    53  --   3.31814342E+02  5.19961866E+01  6.53351501E-01  7.37633988E+00
  17   17   17     I    53  --   3.15787572E+02  5.20635062E+01  3.00684689E+00  7.37173009E+00
  18   18   18     I    53  --   3.56604032E+02  5.18742138E+01 -1.94167023E+00  7.32749344E+00
  19   19   19     I    53  --   3.27696975E+02  5.19122995E+01  2.46348456E+00  7.37845902E+00
  20   20   20     I    53  --   3.46876406E+02  5.14655591E+01  9.51883776E-01  7.37239929E+00
  21   21   21     I    53  --   3.24425386E+02  5.18165028E+01  3.20222130E+00  7.29379236E+00
  22   22   22     I    53  --   2.90443890E+02  5.12255782E+01 -1.47124501E+00  7.27388585E+00
  23   23   23     I    53  --   2.82801847E+02  5.13036768E+01 -1.23896057E+01  7.25766031E+00
  24   24   24     I    53  --   2.75461143E+02  5.13742483E+01  1.85487243E+01  7.22206074E+00
  25   25   25     I    53  --   2.88489120E+02  5.38046403E+01  2.20471775E+00  7.21527720E+00
  26   26   26     I    53  --   2.91287388E+02  5.16857375E+01  8.95699747E-01  7.26804428E+00
  27   27   27     I    53  --   2.75257020E+02  5.58198434E+01  2.98455433E+01  7.22831341E+00
  28   28   28     I    53  --   2.72572932E+02  5.16598909E+01 -1.60404710E+01  7.22853890E+00
  29   29   29     I    53  --   2.72542758E+02  5.18791649E+01 -7.89476023E+00  7.18832311E+00
  30   30   30     I    53  --   2.82399613E+02  6.03474155E+01 -2.02844347E+01  7.19408930E+00
  31   31   31     I    53  --   2.78960148E+02  5.27287153E+01  1.11865220E+00  7.26789839E+00
  32   32   32     I    53  --   2.78628273E+02  5.14150845E+01 -1.23391597E+00  7.27130884E+00
  33   33   33     I    53  --   2.91698449E+02  5.12716841E+01 -1.28609925E+01  7.23481553E+00
  34   34   34     W    74  --   1.03912846E+02  6.91374491E+01 -2.65439967E-01  1.25559811E+01
  35   35   35     W    74  --   1.04676646E+02  7.01977735E+01 -3.80611809E+00  1.25423458E+01
  36   36   36     W    74  --   1.06257017E+02  7.36801042E+01 -2.68177409E+00  1.26051133E+01
  37   37   37     Bi   83  --   1.70289836E+02  1.00146415E+02 -2.75361650E-01  1.58316968E+01
  38   38   38     Bi   83  --   1.73180465E+02  8.57544496E+01  8.70391754E-02  1.58419878E+01
  39   39   39     Bi   83  --   1.74577896E+02  7.66481879E+01 -4.78797355E-01  1.58401008E+01
------------------------------------------------------------------------------------------------
  Sum                            1.08639657E+04  2.19173245E+03 -5.25787192E-11  3.32000000E+02
```

critic2 took 21.2 s, reading the grids included, with 16 threads (AMD EPYC).

The basins hold 332.000 of the cell's 332 valence electrons, and fill 1609.87 of its 1609.87 Å³. An atom's charge is the valence count that the calculation gives it, less the electrons N in its basin. Its radius is that of a sphere of the basin's volume.

| Site | Atoms | Fractional position | Valence | N | Charge (e) | Volume (Å³) | Radius (Å) |
| --- | --- | --- | --- | --- | --- | --- | --- |
| Bi1 | 1 | 0.383 0.644 0.009 | 17 | 15.832 | +1.168 | 25.23 | 1.82 |
| Bi2 | 1 | 0.955 0.343 0.006 | 17 | 15.842 | +1.158 | 25.66 | 1.83 |
| Bi3 | 1 | 0.515 0.083 0.043 | 17 | 15.840 | +1.160 | 25.87 | 1.83 |
| Sb | 1 | 0.688 0.526 0.018 | 15 | 13.978 | +1.022 | 24.24 | 1.80 |
| W1 | 1 | 0.668 0.500 0.522 | 14 | 12.556 | +1.444 | 15.40 | 1.54 |
| W2 | 1 | 0.342 0.837 0.533 | 14 | 12.542 | +1.458 | 15.51 | 1.55 |
| W3 | 1 | 0.990 0.165 0.505 | 14 | 12.605 | +1.395 | 15.75 | 1.55 |
| I1 | 1 | 0.135 0.025 0.163 | 7 | 6.970 | +0.030 | 49.99 | 2.29 |
| I2 | 1 | 0.611 0.662 0.643 | 7 | 7.213 | -0.213 | 42.38 | 2.16 |
| I3 | 1 | 0.930 0.595 0.145 | 7 | 7.373 | -0.373 | 49.99 | 2.29 |
| I4 | 1 | 0.918 0.299 0.631 | 7 | 7.125 | -0.125 | 41.62 | 2.15 |
| I5 | 1 | 0.958 0.131 0.864 | 7 | 7.379 | -0.379 | 57.17 | 2.39 |
| I6 | 1 | 0.916 0.633 0.632 | 7 | 7.255 | -0.255 | 42.64 | 2.17 |
| I7 | 1 | 0.800 0.163 0.143 | 7 | 7.383 | -0.383 | 49.98 | 2.29 |
| I8 | 1 | 0.214 0.441 0.140 | 7 | 7.385 | -0.385 | 51.76 | 2.31 |
| I9 | 1 | 0.054 0.990 0.357 | 7 | 7.202 | -0.202 | 41.28 | 2.14 |
| I10 | 1 | 0.664 0.253 0.888 | 7 | 7.398 | -0.398 | 45.66 | 2.22 |
| I11 | 1 | 0.223 0.008 0.966 | 7 | 7.218 | -0.218 | 51.86 | 2.31 |
| I12 | 1 | 0.116 0.563 0.890 | 7 | 7.384 | -0.384 | 50.50 | 2.29 |
| I13 | 1 | 0.928 0.963 0.593 | 7 | 7.205 | -0.205 | 41.04 | 2.14 |
| I14 | 1 | 0.658 0.738 0.142 | 7 | 7.343 | -0.343 | 48.56 | 2.26 |
| I15 | 1 | 0.522 0.846 0.889 | 7 | 7.376 | -0.376 | 49.17 | 2.27 |
| I16 | 1 | 0.533 0.329 0.169 | 7 | 7.372 | -0.372 | 46.79 | 2.24 |
| I17 | 1 | 0.822 0.678 0.887 | 7 | 7.327 | -0.327 | 52.84 | 2.33 |
| I18 | 1 | 0.403 0.887 0.174 | 7 | 7.378 | -0.378 | 48.56 | 2.26 |
| I19 | 1 | 0.407 0.426 0.878 | 7 | 7.372 | -0.372 | 51.40 | 2.31 |
| I20 | 1 | 0.268 0.965 0.679 | 7 | 7.294 | -0.294 | 48.07 | 2.26 |
| I21 | 1 | 0.270 0.641 0.632 | 7 | 7.274 | -0.274 | 43.04 | 2.17 |
| I22 | 1 | 0.733 0.336 0.407 | 7 | 7.258 | -0.258 | 41.91 | 2.15 |
| I23 | 1 | 0.423 0.367 0.412 | 7 | 7.222 | -0.222 | 40.82 | 2.14 |
| I24 | 1 | 0.079 0.334 0.389 | 7 | 7.215 | -0.215 | 42.75 | 2.17 |
| I25 | 1 | 0.427 0.708 0.401 | 7 | 7.268 | -0.268 | 43.16 | 2.18 |
| I26 | 1 | 0.751 0.021 0.390 | 7 | 7.228 | -0.228 | 40.79 | 2.14 |
| I27 | 1 | 0.747 0.659 0.396 | 7 | 7.229 | -0.229 | 40.39 | 2.13 |
| I28 | 1 | 0.399 0.030 0.440 | 7 | 7.188 | -0.188 | 40.39 | 2.13 |
| I29 | 1 | 0.234 0.273 0.604 | 7 | 7.194 | -0.194 | 41.85 | 2.15 |
| I30 | 1 | 0.591 0.974 0.641 | 7 | 7.268 | -0.268 | 41.34 | 2.14 |
| I31 | 1 | 0.587 0.330 0.643 | 7 | 7.271 | -0.271 | 41.29 | 2.14 |
| I32 | 1 | 0.098 0.694 0.422 | 7 | 7.235 | -0.235 | 43.23 | 2.18 |

For an error bar the charges were found again in r²SCAN with lighter settings: 500 eV, a 2×2×1 mesh, a grid of 144×144×180 points and no rVV10.

```
* Integrated atomic properties
# Integrable properties 1 to 4
# Id   cp   ncp   Name  Z   mult     Volume            Pop             Lap          electrons
  1    1    1      Sb   51  --   1.63653532E+02  4.85211853E+01  5.66732603E-01  1.39794222E+01
  2    2    2      I    53  --   3.37284215E+02  5.05621767E+01 -3.48031746E+00  6.96887946E+00
  3    3    3      I    53  --   2.85806719E+02  5.11755684E+01 -3.72444032E+00  7.21296749E+00
  4    4    4      I    53  --   3.37463425E+02  5.25003246E+01  6.51679097E-01  7.37434982E+00
  5    5    5      I    53  --   2.80892482E+02  5.15121141E+01  2.79638833E+00  7.12629536E+00
  6    6    6      I    53  --   3.85902889E+02  5.22162507E+01 -2.03367088E+00  7.37965734E+00
  7    7    7      I    53  --   2.87561428E+02  5.18757268E+01  1.67001356E+01  7.25361717E+00
  8    8    8      I    53  --   3.37743668E+02  5.12589807E+01  6.07246036E+00  7.38584053E+00
  9    9    9      I    53  --   3.49671423E+02  5.14123571E+01  1.77388989E+00  7.38697187E+00
  10   10   10     I    53  --   2.78586951E+02  5.11493316E+01 -1.55029980E+01  7.20214273E+00
  11   11   11     I    53  --   3.08494155E+02  5.13529785E+01  8.45138584E-01  7.40127237E+00
  12   12   12     I    53  --   3.50161338E+02  6.20826940E+01 -5.36461156E+00  7.22044102E+00
  13   13   13     I    53  --   3.41002897E+02  5.18663292E+01  2.64308085E+00  7.38739861E+00
  14   14   14     I    53  --   2.76700346E+02  5.15617463E+01 -1.61591292E+01  7.20691149E+00
  15   15   15     I    53  --   3.27711885E+02  5.06332071E+01  1.74401548E+00  7.34588768E+00
  16   16   16     I    53  --   3.32425504E+02  5.30843133E+01  1.72675242E+00  7.37922413E+00
  17   17   17     I    53  --   3.15808369E+02  5.08217737E+01 -2.01590454E+00  7.36480975E+00
  18   18   18     I    53  --   3.56775177E+02  5.07033049E+01 -2.27044296E-01  7.32090443E+00
  19   19   19     I    53  --   3.28133540E+02  5.18405743E+01 -6.52263775E-01  7.38171728E+00
  20   20   20     I    53  --   3.47039208E+02  5.16038844E+01  3.40338020E+00  7.37489749E+00
  21   21   21     I    53  --   3.24597848E+02  5.14482084E+01  2.13337720E+00  7.29415279E+00
  22   22   22     I    53  --   2.90324492E+02  5.16956510E+01 -2.74508982E+00  7.27381475E+00
  23   23   23     I    53  --   2.82686695E+02  5.10533121E+01 -8.70226734E+00  7.25715422E+00
  24   24   24     I    53  --   2.75195442E+02  5.37077289E+01  1.31586503E+01  7.22160631E+00
  25   25   25     I    53  --   2.88445598E+02  5.37060599E+01 -1.75711823E+01  7.21683168E+00
  26   26   26     I    53  --   2.91424503E+02  5.14219419E+01  7.83418523E+00  7.26940372E+00
  27   27   27     I    53  --   2.75064229E+02  5.91125542E+01 -2.80647385E+01  7.22933413E+00
  28   28   28     I    53  --   2.72677152E+02  5.10605977E+01  3.81364205E+01  7.22986672E+00
  29   29   29     I    53  --   2.72411292E+02  5.20267621E+01 -3.27344646E-01  7.19152339E+00
  30   30   30     I    53  --   2.82179941E+02  5.08856311E+01  4.43987375E+00  7.19580574E+00
  31   31   31     I    53  --   2.78811607E+02  5.24224545E+01  1.73795913E+00  7.26843892E+00
  32   32   32     I    53  --   2.78819968E+02  5.14447181E+01  2.56650733E+00  7.27294366E+00
  33   33   33     I    53  --   2.91498888E+02  7.43993228E+01  1.24759760E+01  7.23648806E+00
  34   34   34     W    74  --   1.04049987E+02  8.41363525E+01 -2.51700410E+00  1.25578117E+01
  35   35   35     W    74  --   1.04585197E+02  6.81918023E+01 -1.07998646E+01  1.25391933E+01
  36   36   36     W    74  --   1.06239726E+02  7.05162914E+01 -3.51133126E+00  1.26046540E+01
  37   37   37     Bi   83  --   1.69803357E+02  7.60726061E+01  2.51553271E-01  1.58231710E+01
  38   38   38     Bi   83  --   1.72655852E+02  7.72667345E+01  2.90189788E-01  1.58340393E+01
  39   39   39     Bi   83  --   1.73674732E+02  9.20783431E+01  1.45085656E+00  1.58301573E+01
------------------------------------------------------------------------------------------------
  Sum                            1.08639657E+04  2.21038189E+03  1.91024974E-12  3.31999999E+02
```

critic2 took 11.5 s, reading the grids included, with 16 threads (AMD EPYC).

Then they were found with those settings in the hybrid HSE06.

```
       N       E                     dE             d eps       ncg     rms          rms(c)
DAV:   1    -0.140252023306E+03   -0.14025E+03   -0.72242E+00  1936   0.876E+00    0.959E+01
DAV:   2    -0.140205809448E+03    0.46214E-01   -0.87257E-01  3008   0.447E+00    0.921E+01
DAV:   3    -0.140235136354E+03   -0.29327E-01   -0.19974E-01  1904   0.102E+00    0.771E+01
DAV:   4    -0.140219783741E+03    0.15353E-01   -0.55553E-02  2504   0.839E-01    0.572E+01
DAV:   5    -0.140218265531E+03    0.15182E-02   -0.23078E-02  1632   0.390E-01    0.412E+01
DAV:   6    -0.140219060952E+03   -0.79542E-03   -0.56460E-03  1904   0.302E-01    0.309E+01
DAV:   7    -0.140217700743E+03    0.13602E-02   -0.20280E-03  1208   0.302E-01    0.235E+01
DAV:   8    -0.140217918342E+03   -0.21760E-03   -0.13594E-03  1080   0.267E-01    0.176E+01
DAV:   9    -0.140217600217E+03    0.31813E-03   -0.54585E-04   848   0.284E-01    0.131E+01
DAV:  10    -0.140217598399E+03    0.18171E-05   -0.47776E-04   864   0.236E-01    0.985E+00
DAV:  11    -0.140217572447E+03    0.25952E-04   -0.38612E-04   832   0.263E-01    0.739E+00
DAV:  12    -0.140217572028E+03    0.41938E-06   -0.37758E-04   864   0.227E-01    0.555E+00
DAV:  13    -0.140217586191E+03   -0.14163E-04   -0.33734E-04   864   0.255E-01    0.417E+00
DAV:  14    -0.140217603921E+03   -0.17730E-04   -0.32338E-04   864   0.220E-01
   1 F= -.14021760E+03 E0= -.14021760E+03  d E =-.200354E-24
```

```
* Integrated atomic properties
# Integrable properties 1 to 4
# Id   cp   ncp   Name  Z   mult     Volume            Pop             Lap          electrons
  1    1    1      Sb   51  --   1.62377548E+02  4.84714300E+01  5.50754815E-01  1.39316077E+01
  2    2    2      I    53  --   3.35822866E+02  5.05314590E+01 -2.79508388E+00  6.94127986E+00
  3    3    3      I    53  --   2.85405368E+02  5.11743287E+01 -3.32607431E+00  7.21445995E+00
  4    4    4      I    53  --   3.38157286E+02  5.25150624E+01  4.03953349E-01  7.39278243E+00
  5    5    5      I    53  --   2.80027969E+02  5.15096518E+01  2.95924139E+00  7.11524816E+00
  6    6    6      I    53  --   3.86474765E+02  5.22262989E+01 -1.79340985E+00  7.39456410E+00
  7    7    7      I    53  --   2.87394775E+02  5.18794416E+01  1.60743943E+01  7.25955428E+00
  8    8    8      I    53  --   3.38413389E+02  5.12753671E+01  5.72758400E+00  7.40363375E+00
  9    9    9      I    53  --   3.50377720E+02  5.14291397E+01  1.96472250E+00  7.40473995E+00
  10   10   10     I    53  --   2.78919437E+02  5.11631656E+01 -1.68779257E+01  7.21926103E+00
  11   11   11     I    53  --   3.09465775E+02  5.13776305E+01  5.02839207E-01  7.42683318E+00
  12   12   12     I    53  --   3.51059352E+02  6.21010606E+01 -6.10853670E+00  7.24143404E+00
  13   13   13     I    53  --   3.41621822E+02  5.18827041E+01  2.45684217E+00  7.40443088E+00
  14   14   14     I    53  --   2.76249360E+02  5.15633895E+01 -1.62353885E+01  7.20613997E+00
  15   15   15     I    53  --   3.28383788E+02  5.06509003E+01  1.57052465E+00  7.36599700E+00
  16   16   16     I    53  --   3.32914060E+02  5.30992774E+01  1.65112809E+00  7.39636388E+00
  17   17   17     I    53  --   3.16424179E+02  5.08367460E+01 -2.19595566E+00  7.38609009E+00
  18   18   18     I    53  --   3.57443219E+02  5.07081905E+01 -3.47675811E-01  7.34042083E+00
  19   19   19     I    53  --   3.28832818E+02  5.18584138E+01 -5.64539212E-01  7.39986114E+00
  20   20   20     I    53  --   3.47847212E+02  5.16224931E+01  3.17107183E+00  7.39478536E+00
  21   21   21     I    53  --   3.24209162E+02  5.14492951E+01  1.91374194E+00  7.29446691E+00
  22   22   22     I    53  --   2.90028487E+02  5.16955458E+01 -2.70939601E+00  7.27848739E+00
  23   23   23     I    53  --   2.82460597E+02  5.10549146E+01 -8.46640988E+00  7.26343267E+00
  24   24   24     I    53  --   2.75024382E+02  5.37150930E+01  1.34444199E+01  7.22643420E+00
  25   25   25     I    53  --   2.87751144E+02  5.37042770E+01 -1.59361032E+01  7.20942691E+00
  26   26   26     I    53  --   2.91065054E+02  5.14255772E+01  7.32663357E+00  7.27085518E+00
  27   27   27     I    53  --   2.74472722E+02  5.91121414E+01 -2.80343153E+01  7.22432284E+00
  28   28   28     I    53  --   2.72434393E+02  5.10634327E+01  3.69229066E+01  7.23311796E+00
  29   29   29     I    53  --   2.71833222E+02  5.20270523E+01  1.00708535E-01  7.18764388E+00
  30   30   30     I    53  --   2.81569926E+02  5.08876055E+01  4.11307656E+00  7.19077613E+00
  31   31   31     I    53  --   2.78421152E+02  5.24219675E+01  2.61971231E+00  7.26994027E+00
  32   32   32     I    53  --   2.78642702E+02  5.14471658E+01  2.84172232E+00  7.27941381E+00
  33   33   33     I    53  --   2.91086633E+02  7.43993405E+01  1.24712514E+01  7.23641574E+00
  34   34   34     W    74  --   1.05064624E+02  8.41189791E+01 -2.39412138E+00  1.25310543E+01
  35   35   35     W    74  --   1.05738071E+02  6.81834352E+01 -1.01476232E+01  1.25147379E+01
  36   36   36     W    74  --   1.07363509E+02  7.05041716E+01 -3.48063154E+00  1.25829602E+01
  37   37   37     Bi   83  --   1.68857409E+02  7.60319372E+01  2.61365993E-01  1.57831244E+01
  38   38   38     Bi   83  --   1.71763267E+02  7.72284056E+01  3.22474159E-01  1.57963035E+01
  39   39   39     Bi   83  --   1.72566494E+02  9.20352772E+01  2.04212072E+00  1.57875969E+01
------------------------------------------------------------------------------------------------
  Sum                            1.08639657E+04  2.21038177E+03 -5.56465984E-11  3.31999999E+02
```

The error bar is the root of the sum of the squares of the two changes in each element's mean. It covers the settings and the choice between these two functionals, and not the choice of how to divide space.

| Element | First run (e) | Lighter settings (e) | HSE06 (e) | ± |
| --- | --- | --- | --- | --- |
| Bi | +1.162 | +1.171 | +1.211 | 0.041 |
| Sb | +1.022 | +1.021 | +1.068 | 0.048 |
| W | +1.432 | +1.433 | +1.457 | 0.024 |
| I | -0.275 | -0.276 | -0.284 | 0.008 |

Hirshfeld's rule divides space otherwise. It shares the density at each point among the atoms in proportion to their free, neutral densities, and usually gives smaller charges. Here it was applied to the smooth valence density of the first run.

```
* Integrated atomic properties
# Integrable properties 1 to 4
# Id   cp   ncp   Name  Z   mult     Volume            Pop             Lap          electrons
  1    1    1      Sb   51  --   2.27675650E+02  4.88501160E+01  1.01653644E+00  1.46978516E+01
  2    2    2      I    53  --   3.33957494E+02  5.09568807E+01  3.22979817E-02  7.02611201E+00
  3    3    3      I    53  --   2.77194128E+02  5.11415242E+01 -1.51427169E-01  7.02248186E+00
  4    4    4      I    53  --   3.14525698E+02  5.18883107E+01 -3.42213375E-01  7.12783602E+00
  5    5    5      I    53  --   2.75984785E+02  5.17766251E+01 -1.08554362E-01  6.95172058E+00
  6    6    6      I    53  --   3.58408654E+02  5.13985693E+01 -2.49604548E-01  7.17908507E+00
  7    7    7      I    53  --   2.76516629E+02  5.13887219E+01 -1.89180266E-01  7.05210496E+00
  8    8    8      I    53  --   3.12126895E+02  5.12230694E+01 -3.46342208E-01  7.12509724E+00
  9    9    9      I    53  --   3.21308064E+02  5.18197766E+01 -3.55335191E-01  7.11951339E+00
  10   10   10     I    53  --   2.69451347E+02  5.12185468E+01 -1.93653002E-01  7.03340518E+00
  11   11   11     I    53  --   2.80256725E+02  5.10717496E+01 -4.49396675E-01  7.09595279E+00
  12   12   12     I    53  --   3.36031620E+02  5.17900118E+01 -2.04710304E-01  7.05613610E+00
  13   13   13     I    53  --   3.14564497E+02  5.17564251E+01 -3.52626398E-01  7.12133107E+00
  14   14   14     I    53  --   2.68567175E+02  5.10390304E+01 -1.59700767E-01  7.01314594E+00
  15   15   15     I    53  --   3.05617105E+02  5.09905714E+01 -3.50391118E-01  7.08772009E+00
  16   16   16     I    53  --   3.07409899E+02  5.17301840E+01 -3.42231164E-01  7.12074836E+00
  17   17   17     I    53  --   2.93283223E+02  5.18220076E+01 -3.22752279E-01  7.13996920E+00
  18   18   18     I    53  --   3.37540047E+02  5.16706996E+01 -2.42356150E-01  7.13434401E+00
  19   19   19     I    53  --   3.01819334E+02  5.16419538E+01 -3.50692024E-01  7.11837475E+00
  20   20   20     I    53  --   3.21988043E+02  5.12109150E+01 -3.41230783E-01  7.12793475E+00
  21   21   21     I    53  --   3.09609588E+02  5.15920116E+01 -2.09018308E-01  7.08226976E+00
  22   22   22     I    53  --   2.79355337E+02  5.10085739E+01 -1.86930876E-01  7.07038619E+00
  23   23   23     I    53  --   2.72279718E+02  5.10934495E+01 -1.76442793E-01  7.06143485E+00
  24   24   24     I    53  --   2.66726413E+02  5.11674641E+01 -1.66040259E-01  7.02942005E+00
  25   25   25     I    53  --   2.79593901E+02  5.35919771E+01 -1.52639492E-01  7.01809257E+00
  26   26   26     I    53  --   2.80312129E+02  5.14690426E+01 -1.88811768E-01  7.06508140E+00
  27   27   27     I    53  --   2.66705209E+02  5.56092502E+01 -1.62436865E-01  7.03256402E+00
  28   28   28     I    53  --   2.64081087E+02  5.14514882E+01 -1.60654307E-01  7.03474574E+00
  29   29   29     I    53  --   2.65595829E+02  5.16800880E+01 -1.33082301E-01  7.00496320E+00
  30   30   30     I    53  --   2.74386952E+02  6.01483486E+01 -1.33394806E-01  7.01034193E+00
  31   31   31     I    53  --   2.68843117E+02  5.25125949E+01 -1.87977790E-01  7.06539488E+00
  32   32   32     I    53  --   2.67480230E+02  5.11957543E+01 -1.92461048E-01  7.06541093E+00
  33   33   33     I    53  --   2.80753618E+02  5.10643429E+01 -1.68206924E-01  7.04162911E+00
  34   34   34     W    74  --   1.64520183E+02  7.04052767E+01  1.04187321E+00  1.37391538E+01
  35   35   35     W    74  --   1.68756140E+02  7.14662804E+01  1.04941927E+00  1.37273278E+01
  36   36   36     W    74  --   1.69336070E+02  7.49079980E+01  9.87943923E-01  1.37481718E+01
  37   37   37     Bi   83  --   2.48110343E+02  1.00964555E+02  1.05574453E+00  1.66178879E+01
  38   38   38     Bi   83  --   2.53262882E+02  8.65645998E+01  1.04182681E+00  1.66204172E+01
  39   39   39     Bi   83  --   2.50029901E+02  7.74536645E+01  1.04485315E+00  1.66144417E+01
------------------------------------------------------------------------------------------------
  Sum                            1.08639657E+04  2.19173245E+03  7.35014272E-11  3.32000000E+02
```

critic2 took 24.9 s, reading the grids included, with 16 threads (AMD EPYC).

| Element | Valence | Mean N | Hirshfeld charge (e) | Bader charge (e) |
| --- | --- | --- | --- | --- |
| Bi | 17 | 16.618 | +0.382 | +1.162 |
| Sb | 15 | 14.698 | +0.302 | +1.022 |
| W | 14 | 13.738 | +0.262 | +1.432 |
| I | 7 | 7.070 | -0.070 | -0.275 |

The nominal charges are oxidation states that were assumed with the composition, and not calculated, so they need not be this structure's. Against them the mean Bader charges are Bi +1.16 for +3 (39%), Sb +1.02 for +5 (20%), W +1.43 for +6 (24%) and I -0.28 for -1 (28%).

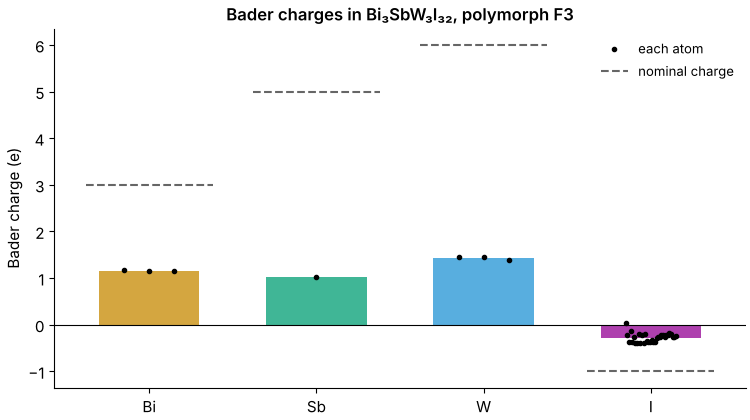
The Bader charge of each atom (dots) and each element's mean (bars), with the assumed nominal charges (dashed).

Neighbours are pairs with no third atom in the sphere that they span, and within 1.2 times either atom's nearest distance, with each distance scaled by the two covalent radii. A contact with under a fifth of the density of the densest one between the same elements is left out, as is one whose line dips twice. Along each pair's straight line the density of all electrons was interpolated, and its least value found. That lies close to the bond critical point of an unbent bond. It is low where closed shells touch, and higher where electrons are shared. Its place divides the distance into two radii.

| Pair | Distance (Å) | In the cell | Least density (e/Å³) | First radius (Å) | Second radius (Å) |
| --- | --- | --- | --- | --- | --- |
| W3–I4 | 2.571 | 1 | 0.625 | 1.23 | 1.34 |
| W2–I28 | 2.639 | 1 | 0.554 | 1.24 | 1.40 |
| W3–I24 | 2.644 | 1 | 0.552 | 1.24 | 1.40 |
| W3–I29 | 2.650 | 1 | 0.547 | 1.25 | 1.40 |
| W1–I2 | 2.660 | 1 | 0.537 | 1.25 | 1.41 |
| W3–I26 | 2.664 | 1 | 0.533 | 1.25 | 1.41 |
| W1–I27 | 2.671 | 1 | 0.528 | 1.26 | 1.42 |
| W3–I13 | 2.673 | 1 | 0.524 | 1.26 | 1.42 |
| W2–I32 | 2.685 | 1 | 0.518 | 1.26 | 1.42 |
| W1–I23 | 2.686 | 1 | 0.513 | 1.26 | 1.42 |
| W1–I22 | 2.693 | 1 | 0.510 | 1.27 | 1.43 |
| W2–I25 | 2.699 | 1 | 0.507 | 1.27 | 1.43 |
| W2–I30 | 2.704 | 1 | 0.501 | 1.27 | 1.43 |
| W2–I21 | 2.708 | 1 | 0.496 | 1.27 | 1.44 |
| W1–I6 | 2.709 | 1 | 0.495 | 1.27 | 1.44 |
| W1–I31 | 2.710 | 1 | 0.494 | 1.27 | 1.44 |
| W2–I20 | 2.723 | 1 | 0.487 | 1.28 | 1.44 |
| W3–I9 | 3.029 | 1 | 0.276 | 1.39 | 1.64 |
| I1–I9 | 2.941 | 1 | 0.333 | 1.41 | 1.53 |
| I1–I11 | 2.977 | 1 | 0.316 | 1.43 | 1.55 |
| Sb–I17 | 2.789 | 1 | 0.427 | 1.31 | 1.48 |
| Sb–I3 | 2.907 | 1 | 0.352 | 1.37 | 1.54 |
| Sb–I14 | 2.941 | 1 | 0.332 | 1.38 | 1.56 |
| Sb–I10 | 3.239 | 1 | 0.202 | 1.52 | 1.72 |
| Sb–I19 | 3.252 | 1 | 0.198 | 1.53 | 1.72 |
| Sb–I16 | 3.345 | 1 | 0.167 | 1.61 | 1.74 |
| Bi2–I5 | 2.893 | 1 | 0.374 | 1.39 | 1.50 |
| Bi3–I16 | 2.977 | 1 | 0.324 | 1.43 | 1.55 |
| Bi1–I19 | 2.988 | 1 | 0.318 | 1.43 | 1.55 |
| Bi1–I15 | 3.019 | 1 | 0.303 | 1.45 | 1.57 |
| Bi2–I8 | 3.021 | 1 | 0.300 | 1.42 | 1.60 |
| Bi3–I18 | 3.037 | 1 | 0.293 | 1.46 | 1.58 |
| Bi1–I12 | 3.057 | 1 | 0.282 | 1.44 | 1.62 |
| Bi2–I7 | 3.091 | 1 | 0.267 | 1.45 | 1.64 |
| Bi3–I11 | 3.136 | 1 | 0.251 | 1.47 | 1.66 |
| Bi3–I7 | 3.144 | 1 | 0.245 | 1.48 | 1.67 |
| Bi2–I12 | 3.165 | 1 | 0.235 | 1.49 | 1.68 |
| Bi1–I14 | 3.167 | 1 | 0.233 | 1.49 | 1.68 |
| Bi1–I18 | 3.211 | 1 | 0.217 | 1.54 | 1.67 |
| Bi1–I8 | 3.215 | 1 | 0.216 | 1.54 | 1.67 |
| Bi3–I10 | 3.217 | 1 | 0.214 | 1.54 | 1.67 |
| Bi3–I15 | 3.224 | 1 | 0.212 | 1.55 | 1.68 |
| Bi2–I10 | 3.244 | 1 | 0.202 | 1.56 | 1.69 |
| Bi2–I3 | 3.362 | 1 | 0.167 | 1.61 | 1.75 |

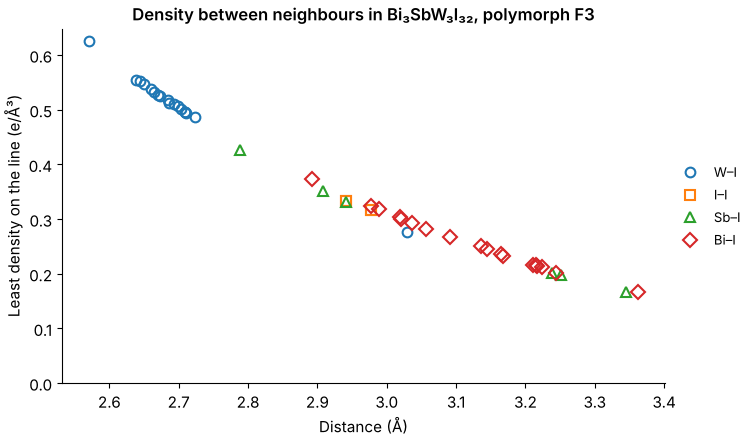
The least electron density on the straight line between each pair of neighbours, against their distance.

This is the density in e/Å³ along the densest contact of each pair of elements, against the share of the way from the first atom to the second.

| Share | W–I, 2.57 Å | I–I, 2.94 Å | Sb–I, 2.79 Å | Bi–I, 2.89 Å |
| --- | --- | --- | --- | --- |
| 0.15 | 30.5 | 19.4 | 21.5 | 21.5 |
| 0.20 | 10.2 | 5.64 | 8.08 | 8.58 |
| 0.25 | 4.58 | 1.87 | 2.76 | 3.24 |
| 0.30 | 2.17 | 0.901 | 1.15 | 1.37 |
| 0.35 | 1.15 | 0.569 | 0.652 | 0.716 |
| 0.40 | 0.763 | 0.415 | 0.482 | 0.471 |
| 0.45 | 0.637 | 0.345 | 0.43 | 0.384 |
| 0.50 | 0.634 | 0.335 | 0.437 | 0.38 |
| 0.55 | 0.704 | 0.376 | 0.491 | 0.43 |
| 0.60 | 0.837 | 0.476 | 0.601 | 0.536 |
| 0.65 | 1.08 | 0.656 | 0.793 | 0.719 |
| 0.70 | 1.66 | 0.996 | 1.19 | 1.07 |
| 0.75 | 3.64 | 1.93 | 2.44 | 2.07 |
| 0.80 | 10.6 | 5.63 | 7.29 | 6.1 |
| 0.85 | 28.5 | 19.4 | 23 | 20.5 |

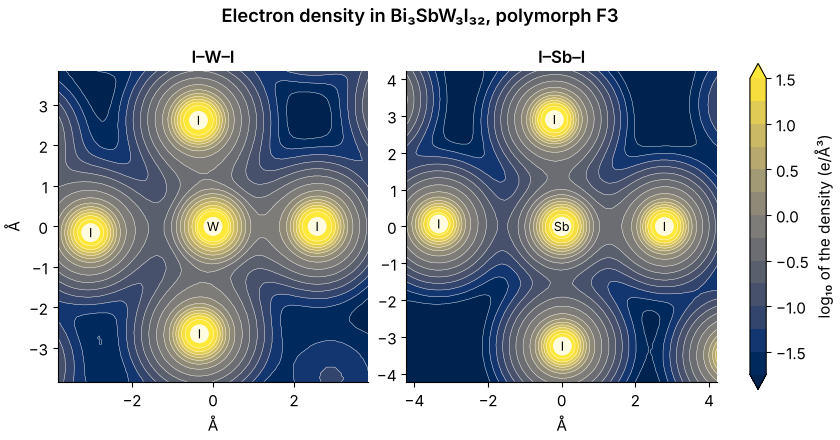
The density of all electrons in planes through I–W–I and I–Sb–I, with contours a quarter of a decade apart. Atoms within 0.35 Å of a plane are labelled.

The electron localisation function, ELF, is near 1 where electrons pair, 0.5 in a uniform gas, and near 0 between closed shells. It was found from the smooth valence orbitals on a grid of 70×70×84 points, so it is only qualitative near a nucleus, and means nothing inside the cores. These are its values along the same lines.

| Share | W–I | I–I | Sb–I | Bi–I |
| --- | --- | --- | --- | --- |
| 0.25 | 0.74 | 0.67 | 0.27 | 0.29 |
| 0.30 | 0.54 | 0.66 | 0.40 | 0.41 |
| 0.35 | 0.35 | 0.61 | 0.43 | 0.40 |
| 0.40 | 0.32 | 0.55 | 0.45 | 0.35 |
| 0.45 | 0.43 | 0.51 | 0.55 | 0.41 |
| 0.50 | 0.62 | 0.53 | 0.67 | 0.56 |
| 0.55 | 0.75 | 0.63 | 0.73 | 0.68 |
| 0.60 | 0.80 | 0.74 | 0.77 | 0.77 |
| 0.65 | 0.81 | 0.80 | 0.78 | 0.80 |
| 0.70 | 0.78 | 0.81 | 0.77 | 0.79 |
| 0.75 | 0.73 | 0.79 | 0.72 | 0.75 |

| Pair | Mean ELF where the density is least |
| --- | --- |
| W–I | 0.49 |
| I–I | 0.51 |
| Sb–I | 0.46 |
| Bi–I | 0.39 |

Its maxima above 0.6 that lie over 0.45 Å from every nucleus mark bonding pairs, lone pairs, or the closed outer shell of an anion or a cation. One this close to a heavy atom can lie inside its core. In a void with almost no density the function is unreliable. Those over 0.5 Å beyond the nearest atom's covalent radius aren't listed. This is the highest beside each site.

| Nearest site | ELF | Fractional position | Distance (Å) | Next nearest | Its distance (Å) |
| --- | --- | --- | --- | --- | --- |
| I1 | 0.94 | 0.043 0.957 0.131 | 0.99 | I9 | 3.07 |
| I9 | 0.93 | 0.971 0.914 0.333 | 0.92 | I1 | 3.20 |
| I11 | 0.93 | 0.186 0.914 0.952 | 0.94 | I1 | 3.18 |
| I14 | 0.92 | 0.714 0.814 0.119 | 0.95 | Sb | 3.28 |
| I3 | 0.92 | 0.000 0.671 0.119 | 1.02 | Sb | 3.26 |
| I7 | 0.92 | 0.814 0.086 0.119 | 0.99 | Bi2 | 3.40 |
| I13 | 0.92 | 0.014 0.986 0.631 | 1.00 | W3 | 3.08 |
| I18 | 0.92 | 0.314 0.871 0.167 | 0.95 | Bi3 | 3.32 |
| I12 | 0.92 | 0.114 0.643 0.929 | 1.00 | Bi1 | 3.26 |
| I16 | 0.92 | 0.443 0.314 0.155 | 0.99 | Bi3 | 3.35 |
| I15 | 0.92 | 0.614 0.871 0.905 | 0.97 | Bi1 | 3.39 |
| I8 | 0.92 | 0.229 0.371 0.119 | 0.92 | Bi2 | 3.32 |
| I19 | 0.92 | 0.343 0.343 0.893 | 0.97 | Bi1 | 3.39 |
| I29 | 0.92 | 0.243 0.200 0.619 | 0.96 | W3 | 3.07 |
| I17 | 0.92 | 0.914 0.714 0.917 | 0.97 | Sb | 3.13 |
| I32 | 0.91 | 0.071 0.600 0.417 | 0.98 | W2 | 3.09 |
| I23 | 0.91 | 0.414 0.429 0.381 | 0.96 | W1 | 3.10 |
| I5 | 0.91 | 0.871 0.057 0.869 | 0.99 | Bi2 | 3.17 |
| I6 | 0.91 | 0.929 0.714 0.679 | 0.98 | W1 | 3.17 |
| I20 | 0.91 | 0.214 0.900 0.714 | 0.97 | W2 | 3.14 |
| I22 | 0.91 | 0.800 0.386 0.369 | 0.97 | W1 | 3.16 |
| I31 | 0.91 | 0.543 0.357 0.690 | 0.96 | W1 | 3.15 |
| I21 | 0.91 | 0.243 0.671 0.690 | 0.96 | W2 | 3.09 |
| I27 | 0.91 | 0.829 0.671 0.381 | 0.94 | I32 | 3.04 |
| I2 | 0.91 | 0.686 0.729 0.690 | 0.94 | W1 | 3.12 |
| I25 | 0.91 | 0.514 0.729 0.429 | 0.96 | W2 | 3.15 |
| I26 | 0.91 | 0.757 0.000 0.321 | 0.96 | W3 | 3.14 |
| I24 | 0.91 | 0.157 0.343 0.369 | 0.94 | I23 | 3.00 |
| I30 | 0.91 | 0.643 0.957 0.595 | 0.96 | W2 | 3.08 |
| I28 | 0.91 | 0.329 0.014 0.393 | 0.94 | I9 | 3.08 |
| I4 | 0.91 | 0.000 0.371 0.667 | 0.94 | W3 | 2.92 |
| I10 | 0.90 | 0.657 0.214 0.821 | 0.93 | I30 | 3.14 |
| W3 | 0.85 | 0.000 0.143 0.476 | 0.49 | I24 | 2.55 |
| W2 | 0.85 | 0.329 0.857 0.560 | 0.47 | I20 | 2.25 |

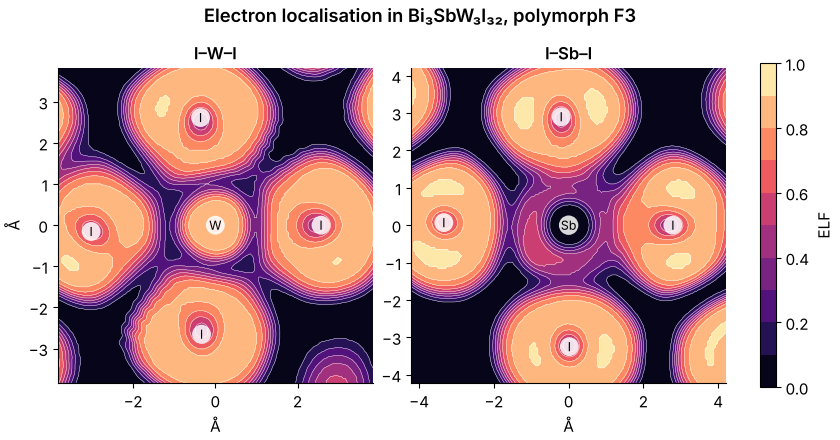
The electron localisation function of the valence electrons in planes through I–W–I and I–Sb–I. Atoms within 0.35 Å of a plane are labelled, and values inside their cores mean nothing. Any specks or ragged edges where the density is low are numerical noise.

VASP averages an electron's electrostatic energy in the smooth density over a small sphere round each nucleus. Between atoms of one element, a lower energy tends to bind the core electrons more tightly. It isn't a core level, which also feels exchange and correlation, and the true shape of the atom's own shells inside its sphere. So calculated core levels can split by more or less. These are VASP's values in eV, with the atoms in order of atomic number.

```
 average (electrostatic) potential at core
       1 -90.3341       2 -98.0635       3 -97.9662       4 -97.6642       5 -98.5632
       6 -97.3434       7 -97.8323       8 -97.7982       9 -97.8628      10 -98.0575
      11 -98.1067      12 -97.9312      13 -97.8291      14 -98.1284      15 -97.9926
      16 -97.7881      17 -97.5978      18 -97.4431      19 -97.8964      20 -97.7237
      21 -97.7193      22 -97.7163      23 -97.7961      24 -97.9888      25 -98.1351
      26 -97.8037      27 -98.0303      28 -97.9528      29 -98.1177      30 -98.1406
      31 -97.7700      32 -97.8044      33 -97.8952      34-102.9624      35-103.0613
      36-102.9685      37 -64.8074      38 -64.7298      39 -64.8232
```

| Site | Energy at the core (eV) | Below the element's mean (eV) | Madelung potential of the Bader charges (V) | Of the nominal charges (V) |
| --- | --- | --- | --- | --- |
| Bi1 | -64.807 | +0.02 | -6.48 | -16.41 |
| Bi2 | -64.730 | -0.06 | -6.57 | -16.83 |
| Bi3 | -64.823 | +0.04 | -6.38 | -17.42 |
| Sb | -90.334 | 0.00 | -6.00 | -24.66 |
| W1 | -102.962 | -0.04 | -8.94 | -36.32 |
| W2 | -103.061 | +0.06 | -9.09 | -36.52 |
| W3 | -102.969 | -0.03 | -8.20 | -37.01 |
| I1 | -98.064 | +0.17 | -1.44 | -2.34 |
| I2 | -97.966 | +0.08 | +2.05 | +10.68 |
| I3 | -97.664 | -0.23 | +3.17 | +11.02 |
| I4 | -98.563 | +0.67 | +2.20 | +12.17 |
| I5 | -97.343 | -0.55 | +2.22 | +4.54 |
| I6 | -97.832 | -0.06 | +2.13 | +9.77 |
| I7 | -97.798 | -0.09 | +3.46 | +7.99 |
| I8 | -97.863 | -0.03 | +3.34 | +7.36 |
| I9 | -98.058 | +0.17 | +1.40 | +4.53 |
| I10 | -98.107 | +0.22 | +4.13 | +13.46 |
| I11 | -97.931 | +0.04 | +1.04 | +1.80 |
| I12 | -97.829 | -0.06 | +3.49 | +8.56 |
| I13 | -98.128 | +0.24 | +2.01 | +9.60 |
| I14 | -97.993 | +0.10 | +3.00 | +10.98 |
| I15 | -97.788 | -0.10 | +3.36 | +8.59 |
| I16 | -97.598 | -0.29 | +3.40 | +10.28 |
| I17 | -97.443 | -0.45 | +1.86 | +9.18 |
| I18 | -97.896 | +0.01 | +3.44 | +6.83 |
| I19 | -97.724 | -0.17 | +3.24 | +11.08 |
| I20 | -97.719 | -0.17 | +2.32 | +9.25 |
| I21 | -97.716 | -0.17 | +2.56 | +10.59 |
| I22 | -97.796 | -0.09 | +2.71 | +11.06 |
| I23 | -97.989 | +0.10 | +2.25 | +9.34 |
| I24 | -98.135 | +0.25 | +2.35 | +9.78 |
| I25 | -97.804 | -0.09 | +2.48 | +10.13 |
| I26 | -98.030 | +0.14 | +2.32 | +9.92 |
| I27 | -97.953 | +0.06 | +2.19 | +10.43 |
| I28 | -98.118 | +0.23 | +2.26 | +10.11 |
| I29 | -98.141 | +0.25 | +2.22 | +10.47 |
| I30 | -97.770 | -0.12 | +2.43 | +10.50 |
| I31 | -97.804 | -0.08 | +2.47 | +11.12 |
| I32 | -97.895 | +0.01 | +2.29 | +10.00 |

The Madelung potentials are Ewald sums over point charges at the other nuclei. A higher one binds electrons more tightly, but it leaves out the atom's own charge and the shapes of its neighbours, so it need not follow small shifts. Their energy, E = ½ Σ qV, is -1.16 eV per atom with the Bader charges and -15.68 with the nominal ones.

## Thermal expansion and heat capacity of polymorph F3

The phonons here are calculated in the learned interatomic potential that was used for the structure search.

A harmonic crystal doesn't expand. A real one does because its frequencies change with strain, so that straining it can lower the phonons' free energy at the cost of some elastic energy. Two routes are taken. The first expands to first order about the static structure, which gives every direction. The second finds the least of the free energy over several volumes, which also gives the bulk modulus against temperature, but it keeps the static shape of the cell at each volume. Neither includes the change of frequency that the phonons' own amplitudes bring.

Polymorph F3 is an ensemble of orderings. The values are for ordering F3-1 (P1, 39 atoms) and ordering F3-3 (P1, 39 atoms), which stand for 90% and 8% of its weight at 300 K, each for itself and for any uncalculated orderings that are assigned to it. Its values are their averages with those weights, scaled to add up to one, at every temperature, and a spread is their weighted standard deviation. Each is a periodic ordering, so disorder within a crystal isn't included.

### Ordering F3-1

The ordering (P1, 39 atoms) was taken from DFT and relaxed again in the learned potential, since phonons need a structure at rest in the forces that are used. Its volume went from 41.279 to 39.342 Å³ per atom, a change of −4.7%, and the furthest that an atom moved within the cell was 0.153 Å. The conventional cell is then a = 11.464, b = 11.549 and c = 13.720 Å, with α = 100.8°, β = 93.6° and γ = 119.1°.

The force constants come from moving each of the 39 atoms of the primitive cell by ±0.02 Å along three axes, in a supercell of 1092 atoms whose shortest repeat is 36.8 Å. On a mesh of 8×8×6 wave vectors, which avoids Γ, the frequencies reach 5.69 THz and average 2.37 THz. As interpolated, the lowest is imaginary, at 0.14i THz, and the 0.03% of the modes that are imaginary or under 0.1 THz are left out of every sum.

The softest interpolated modes were calculated again in supercells that hold their wave vectors, which are given in the conventional cell's reciprocal axes.

| q | Atoms in the supercell | Lowest mode as interpolated (THz) | Calculated directly (THz) |
| --- | --- | --- | --- |
| (0, 0, 1/2) | 78 | 0.17i | 0.21 |

The mesh's modes are spread as follows, per atom of the crystal. Each mode is divided among the elements by their shares of its kinetic energy.

| Frequency (THz) | All | Sb | I | W | Bi |
| --- | --- | --- | --- | --- | --- |
| 0.00 to 0.19 | 0.0043 | 0.0001 | 0.0032 | 0.0004 | 0.0005 |
| 0.19 to 0.38 | 0.0419 | 0.0011 | 0.0320 | 0.0031 | 0.0057 |
| 0.38 to 0.57 | 0.0913 | 0.0019 | 0.0726 | 0.0065 | 0.0104 |
| 0.57 to 0.76 | 0.1619 | 0.0021 | 0.1363 | 0.0086 | 0.0149 |
| 0.76 to 0.95 | 0.1870 | 0.0021 | 0.1571 | 0.0100 | 0.0177 |
| 0.95 to 1.14 | 0.1919 | 0.0032 | 0.1612 | 0.0098 | 0.0177 |
| 1.14 to 1.33 | 0.1911 | 0.0046 | 0.1613 | 0.0086 | 0.0167 |
| 1.33 to 1.52 | 0.1786 | 0.0030 | 0.1562 | 0.0054 | 0.0139 |
| 1.52 to 1.71 | 0.1440 | 0.0020 | 0.1236 | 0.0037 | 0.0147 |
| 1.71 to 1.90 | 0.1647 | 0.0023 | 0.1455 | 0.0047 | 0.0122 |
| 1.90 to 2.08 | 0.1389 | 0.0049 | 0.1177 | 0.0075 | 0.0088 |
| 2.08 to 2.27 | 0.1091 | 0.0042 | 0.0831 | 0.0159 | 0.0059 |
| 2.27 to 2.46 | 0.1107 | 0.0036 | 0.0829 | 0.0183 | 0.0059 |
| 2.46 to 2.65 | 0.1351 | 0.0015 | 0.1080 | 0.0209 | 0.0047 |
| 2.65 to 2.84 | 0.1672 | 0.0012 | 0.1471 | 0.0136 | 0.0053 |
| 2.84 to 3.03 | 0.1390 | 0.0008 | 0.1291 | 0.0039 | 0.0052 |
| 3.03 to 3.22 | 0.0844 | 0.0002 | 0.0784 | 0.0025 | 0.0033 |
| 3.22 to 3.41 | 0.0429 | 0.0001 | 0.0363 | 0.0003 | 0.0062 |
| 3.41 to 3.60 | 0.0773 | 0.0003 | 0.0679 | 0.0003 | 0.0089 |
| 3.60 to 3.79 | 0.0999 | 0.0007 | 0.0845 | 0.0003 | 0.0144 |
| 3.79 to 3.98 | 0.1024 | 0.0008 | 0.0886 | 0.0005 | 0.0125 |
| 3.98 to 4.17 | 0.0413 | 0.0016 | 0.0254 | 0.0002 | 0.0141 |
| 4.17 to 4.36 | 0.0287 | 0.0010 | 0.0202 | 0.0043 | 0.0032 |
| 4.36 to 4.55 | 0.0345 | 0.0088 | 0.0192 | 0.0039 | 0.0026 |
| 4.55 to 4.74 | 0.0553 | 0.0097 | 0.0324 | 0.0093 | 0.0039 |
| 4.74 to 4.93 | 0.0454 | 0.0020 | 0.0325 | 0.0101 | 0.0008 |
| 4.93 to 5.12 | 0.0732 | 0.0010 | 0.0620 | 0.0100 | 0.0002 |
| 5.12 to 5.31 | 0.0469 | 0.0020 | 0.0328 | 0.0119 | 0.0002 |
| 5.31 to 5.50 | 0.0685 | 0.0081 | 0.0387 | 0.0214 | 0.0003 |
| 5.50 to 5.69 | 0.0422 | 0.0023 | 0.0251 | 0.0146 | 0.0001 |

#### Heat capacity and entropy

With x = hν/kT, a mode adds k·x²eˣ/(eˣ − 1)² to the heat capacity, k[x/(eˣ − 1) − ln(1 − e⁻ˣ)] to the entropy, and hν/2 + kT ln(1 − e⁻ˣ) to the free energy. These are averaged over the mesh, and given per atom. The mean square frequency is 7.58 THz², which corresponds to a Debye temperature of (h/k)·√(5⟨ν²⟩/3) = 171 K.

| T (K) | Free energy (meV) | Energy (meV) | Entropy (k) | Cv (k) | Cv (J/(g K)) |
| --- | --- | --- | --- | --- | --- |
| 0 | 14.70 | 14.70 | 0.0000 | 0.0000 | 0.0000 |
| 30 | 13.78 | 16.23 | 0.9467 | 1.3348 | 0.0807 |
| 40 | 12.78 | 17.55 | 1.3839 | 1.7056 | 0.1032 |
| 50 | 11.40 | 19.14 | 1.7961 | 1.9854 | 0.1201 |
| 75 | 6.53 | 23.94 | 2.6925 | 2.4145 | 0.1460 |
| 100 | −0.08 | 29.40 | 3.4201 | 2.6309 | 0.1591 |
| 125 | −8.11 | 35.20 | 4.0211 | 2.7494 | 0.1663 |
| 150 | −17.34 | 41.21 | 4.5291 | 2.8199 | 0.1706 |
| 200 | −38.70 | 53.54 | 5.3520 | 2.8948 | 0.1751 |
| 250 | −63.21 | 66.10 | 6.0023 | 2.9312 | 0.1773 |
| 300 | −90.26 | 78.78 | 6.5387 | 2.9515 | 0.1785 |
| 350 | −119.44 | 91.52 | 6.9947 | 2.9640 | 0.1793 |
| 400 | −150.45 | 104.31 | 7.3910 | 2.9721 | 0.1798 |
| 450 | −183.07 | 117.13 | 7.7414 | 2.9777 | 0.1801 |
| 500 | −217.11 | 129.97 | 8.0554 | 2.9817 | 0.1803 |
| 600 | −288.94 | 155.69 | 8.5995 | 2.9870 | 0.1807 |
| 700 | −365.08 | 181.44 | 9.0602 | 2.9902 | 0.1809 |
| 800 | −444.92 | 207.22 | 9.4597 | 2.9923 | 0.1810 |
| 900 | −527.98 | 233.01 | 9.8122 | 2.9937 | 0.1811 |
| 1000 | −613.92 | 258.82 | 10.1277 | 2.9947 | 0.1811 |

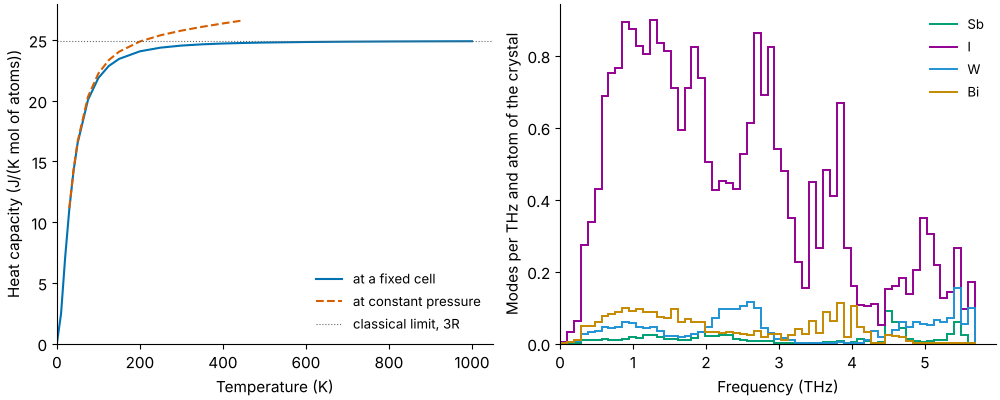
The lattice's heat capacity in ordering F3-1 (left), and the density of the phonons from which it comes, divided among the elements by their shares of each mode's kinetic energy (right). The curve at constant pressure ends before the strain from warming passes 1.7% in the mean or 3% in one direction.

#### Stiffness

The cell was strained by ±0.6% in each of the six Voigt directions, with shears as engineering strains, and its atoms were relaxed each time. x, y and z are the Cartesian axes in which the conventional cell's unit vectors are a = (1.000, 0.000, 0.000), b = (−0.486, 0.874, 0.000), c = (−0.062, −0.248, 0.967). Stresses are in GPa, and positive in tension.

| Strain | xx | yy | zz | yz | xz | xy | Energy (meV/atom) | Largest shift (Å) |
| --- | --- | --- | --- | --- | --- | --- | --- | --- |
| +xx | 0.138 | 0.056 | 0.042 | −0.002 | −0.002 | 0.002 | 0.103 | 0.021 |
| −xx | −0.150 | −0.061 | −0.045 | 0.002 | 0.002 | −0.002 | 0.109 | 0.019 |
| +yy | 0.056 | 0.127 | 0.037 | −0.001 | −0.003 | 0.004 | 0.096 | 0.026 |
| −yy | −0.061 | −0.141 | −0.041 | 0.002 | 0.003 | −0.005 | 0.103 | 0.024 |
| +zz | 0.041 | 0.037 | 0.152 | −0.002 | −0.006 | 0.004 | 0.115 | 0.036 |
| −zz | −0.046 | −0.041 | −0.169 | 0.002 | 0.007 | −0.004 | 0.124 | 0.033 |
| +yz | −0.002 | −0.002 | −0.002 | 0.017 | 0.000 | −0.006 | 0.013 | 0.022 |
| −yz | 0.002 | 0.002 | 0.001 | −0.018 | 0.000 | 0.005 | 0.013 | 0.020 |
| +xz | −0.002 | −0.003 | −0.007 | 0.000 | 0.017 | −0.002 | 0.013 | 0.018 |
| −xz | 0.002 | 0.003 | 0.006 | 0.000 | −0.018 | 0.002 | 0.014 | 0.018 |
| +xy | 0.001 | 0.004 | 0.003 | −0.005 | −0.002 | 0.031 | 0.025 | 0.025 |
| −xy | −0.003 | −0.005 | −0.004 | 0.006 | 0.002 | −0.033 | 0.026 | 0.024 |

Each column of the stiffness is the difference between two such stresses over 0.012. So C₁₁ = (0.138 − (−0.150))/0.012 = 24.0 GPa. Making the matrix symmetric and giving it the relaxed structure's symmetry changes no entry by more than 0.1 GPa.

| C (GPa) | xx | yy | zz | yz | xz | xy |
| --- | --- | --- | --- | --- | --- | --- |
| xx | 24.0 | 9.7 | 7.2 | −0.3 | −0.3 | 0.4 |
| yy | 9.7 | 22.3 | 6.5 | −0.3 | −0.5 | 0.7 |
| zz | 7.2 | 6.5 | 26.7 | −0.3 | −1.1 | 0.6 |
| yz | −0.3 | −0.3 | −0.3 | 2.9 | 0.0 | −0.9 |
| xz | −0.3 | −0.5 | −1.1 | 0.0 | 2.9 | −0.3 |
| xy | 0.4 | 0.7 | 0.6 | −0.9 | −0.3 | 5.4 |

Its least eigenvalue is 2.6 GPa, so it resists every strain. Its inverse is the compliance S, and one over the sum of S's upper left nine entries is the static bulk modulus under even pressure, 13.1 GPa.

#### Grüneisen parameters

The force constants were calculated again in each of the twelve strained cells. A mode with eigenvector e and angular frequency ω then has γᵢ = −⟨e|∂D/∂εᵢ|e⟩/(2ω²) = −∂ln ω/∂εᵢ, where D is the dynamical matrix, and its volume parameter is the mean of γ along x, y and z. The optical modes at Γ are these. Modes within 0.005 THz share their mean. No separate long-range electric term is added to the phonons, so the splitting of longitudinal from transverse optical modes is missing at Γ and rough near it.

| Mode | THz | Mostly | γ xx | γ yy | γ zz | γ volume |
| --- | --- | --- | --- | --- | --- | --- |
| 4 | 0.32 | I 80% | 1.92 | 2.37 | −0.64 | 1.22 |
| 5 | 0.35 | I 71% | 2.91 | 3.92 | 3.26 | 3.37 |
| 6 | 0.51 | I 84% | 4.48 | 4.09 | 0.54 | 3.04 |
| 7 | 0.58 | I 85% | 3.94 | 1.98 | 0.48 | 2.13 |
| 8 | 0.60 | I 93% | 1.80 | 6.12 | 1.36 | 3.09 |
| 9 | 0.67 | I 92% | 3.55 | 3.19 | 1.42 | 2.72 |
| 10 | 0.68 | I 93% | 2.43 | 2.68 | 2.79 | 2.64 |
| 11 | 0.72 | I 83% | 2.71 | 4.21 | 0.39 | 2.44 |
| 12 | 0.75 | I 84% | 1.55 | 2.38 | 4.88 | 2.94 |
| 13 | 0.79 | I 83% | 1.66 | 2.98 | 2.31 | 2.32 |
| 14 | 0.82 | I 88% | 2.51 | 3.52 | 1.94 | 2.66 |
| 15 | 0.84 | I 85% | 3.55 | 3.14 | 2.09 | 2.93 |
| 16 | 0.87 | I 80% | 2.95 | 3.05 | 2.84 | 2.95 |
| 17 | 0.91 | I 88% | 2.97 | 2.13 | 1.52 | 2.21 |
| 18 | 0.95 | I 85% | 2.63 | 2.62 | 2.56 | 2.60 |
| 19 | 0.97 | I 80% | 1.95 | 2.32 | 2.22 | 2.16 |
| 20 | 0.98 | I 89% | 1.71 | 1.84 | 0.60 | 1.38 |
| 21 | 1.00 | I 82% | 2.14 | 2.07 | 1.50 | 1.91 |
| 22 | 1.02 | I 78% | 1.82 | 2.49 | 1.50 | 1.94 |
| 23 | 1.05 | I 82% | 2.39 | 2.64 | 1.23 | 2.09 |
| 24 | 1.08 | I 84% | 2.47 | 2.63 | 2.26 | 2.45 |
| 25 | 1.08 | I 82% | 2.47 | 2.63 | 2.26 | 2.45 |
| 26 | 1.13 | I 77% | 2.27 | 2.64 | 2.43 | 2.45 |
| 27 | 1.16 | I 87% | 2.23 | 2.88 | 0.90 | 2.00 |
| 28 | 1.20 | I 85% | 2.18 | 2.07 | 1.62 | 1.96 |
| 29 | 1.22 | I 82% | 3.73 | 2.75 | 2.15 | 2.88 |
| 30 | 1.24 | I 84% | 1.82 | 2.31 | 1.72 | 1.95 |
| 31 | 1.27 | I 81% | 1.02 | 2.18 | 1.00 | 1.40 |
| 32 | 1.28 | I 83% | 1.91 | 1.68 | 1.63 | 1.74 |
| 33 | 1.32 | I 88% | 2.64 | 1.92 | 1.60 | 2.06 |
| 34 | 1.33 | I 83% | 3.52 | 1.73 | 1.78 | 2.34 |
| 35 | 1.35 | I 89% | 2.53 | 1.89 | 1.84 | 2.09 |
| 36 | 1.36 | I 90% | 2.53 | 1.89 | 1.84 | 2.09 |
| 37 | 1.38 | I 85% | 1.92 | 2.08 | 1.32 | 1.78 |
| 38 | 1.41 | I 87% | 1.79 | 1.44 | 1.06 | 1.43 |
| 39 | 1.45 | I 88% | 1.92 | 0.59 | 1.58 | 1.36 |
| 40 | 1.46 | I 92% | 2.81 | 1.67 | 1.51 | 2.00 |
| 41 | 1.48 | I 87% | 2.77 | 1.52 | 1.88 | 2.06 |
| 42 | 1.54 | I 83% | 1.79 | 1.48 | 1.93 | 1.73 |
| 43 | 1.55 | I 79% | 1.79 | 1.48 | 1.93 | 1.73 |
| 44 | 1.59 | I 86% | 2.18 | 1.15 | 1.64 | 1.66 |
| 45 | 1.61 | I 93% | 2.79 | 2.67 | 1.84 | 2.44 |
| 46 | 1.65 | I 83% | 1.39 | 1.79 | 1.66 | 1.61 |
| 47 | 1.68 | I 83% | 1.35 | 1.18 | 1.50 | 1.34 |
| 48 | 1.73 | I 86% | 1.25 | 1.23 | 1.34 | 1.28 |
| 49 | 1.76 | I 91% | 2.17 | 1.10 | 1.38 | 1.55 |
| 50 | 1.80 | I 82% | 1.80 | 0.95 | 1.38 | 1.38 |
| 51 | 1.81 | I 88% | 0.59 | 1.04 | 0.91 | 0.85 |
| 52 | 1.87 | I 92% | 3.03 | 1.57 | 2.78 | 2.46 |
| 53 | 1.88 | I 87% | 1.51 | 0.91 | 1.24 | 1.22 |
| 54 | 1.90 | I 77% | 2.12 | 2.06 | 1.91 | 2.03 |
| 55 | 1.95 | I 86% | 1.36 | 1.14 | 1.25 | 1.25 |
| 56 | 1.96 | I 75% | 1.68 | 0.87 | 0.70 | 1.08 |
| 57 | 2.00 | I 81% | 1.51 | 0.95 | 1.04 | 1.17 |
| 58 | 2.01 | I 80% | 2.17 | 1.13 | 1.76 | 1.69 |
| 59 | 2.08 | I 70% | 1.34 | 1.86 | 2.03 | 1.74 |
| 60 | 2.10 | I 83% | 1.98 | 1.88 | 1.34 | 1.74 |
| 61 | 2.12 | I 79% | 1.70 | 1.04 | 1.87 | 1.54 |
| 62 | 2.15 | I 86% | 2.12 | 2.24 | 1.80 | 2.05 |
| 63 | 2.24 | I 81% | 2.13 | 1.07 | 2.10 | 1.77 |
| 64 | 2.29 | I 68% | 1.01 | 1.51 | 1.62 | 1.38 |
| 65 | 2.32 | I 78% | 1.02 | 0.50 | 0.88 | 0.80 |
| 66 | 2.40 | I 73% | 0.66 | 0.60 | 0.61 | 0.63 |
| 67 | 2.43 | I 80% | 1.44 | 1.42 | 2.34 | 1.73 |
| 68 | 2.49 | I 72% | 1.19 | 0.74 | 0.62 | 0.85 |
| 69 | 2.53 | I 81% | 0.89 | 0.71 | 0.76 | 0.78 |
| 70 | 2.58 | I 84% | 1.02 | 1.16 | 0.95 | 1.04 |
| 71 | 2.58 | I 88% | 1.13 | 0.98 | 1.31 | 1.14 |
| 72 | 2.66 | I 87% | 0.90 | 0.90 | 0.99 | 0.93 |
| 73 | 2.67 | I 79% | 0.81 | 0.64 | 0.83 | 0.76 |
| 74 | 2.71 | I 84% | 0.83 | 0.94 | 0.70 | 0.83 |
| 75 | 2.75 | I 86% | 0.57 | 0.05 | 0.58 | 0.40 |
| 76 | 2.76 | I 84% | 0.87 | 0.46 | 1.06 | 0.80 |
| 77 | 2.79 | I 88% | 0.96 | 1.12 | 0.81 | 0.96 |
| 78 | 2.80 | I 88% | 0.40 | 0.42 | 0.56 | 0.46 |
| 79 | 2.81 | I 98% | 0.97 | 0.66 | 0.85 | 0.83 |
| 80 | 2.83 | I 95% | 0.82 | 0.38 | 0.92 | 0.71 |
| 81 | 2.86 | I 92% | 0.50 | 0.19 | 0.79 | 0.49 |
| 82 | 2.92 | I 91% | 0.96 | 1.00 | 1.35 | 1.10 |
| 83 | 2.93 | I 94% | 0.85 | 0.90 | 0.76 | 0.84 |
| 84 | 2.97 | I 93% | 1.06 | 1.08 | 1.43 | 1.19 |
| 85 | 3.02 | I 93% | 2.63 | 1.99 | 3.03 | 2.55 |
| 86 | 3.05 | I 94% | 1.32 | 0.83 | 1.10 | 1.08 |
| 87 | 3.19 | I 92% | 0.27 | −0.05 | 0.06 | 0.09 |
| 88 | 3.21 | I 87% | 0.87 | 0.00 | 0.26 | 0.38 |
| 89 | 3.29 | I 85% | 0.15 | 0.51 | 0.18 | 0.28 |
| 90 | 3.45 | I 86% | 0.31 | −0.02 | 0.22 | 0.17 |
| 91 | 3.48 | I 85% | 0.34 | −0.21 | 0.11 | 0.08 |
| 92 | 3.54 | I 91% | 0.52 | 0.02 | 0.47 | 0.33 |
| 93 | 3.60 | I 76% | 0.47 | 0.34 | 0.34 | 0.38 |
| 94 | 3.62 | I 86% | 0.33 | 0.38 | 0.17 | 0.29 |
| 95 | 3.68 | I 80% | 0.48 | 0.30 | 0.30 | 0.36 |
| 96 | 3.75 | I 89% | 0.68 | 0.69 | 0.37 | 0.58 |
| 97 | 3.79 | I 91% | 0.62 | 0.81 | 0.57 | 0.67 |
| 98 | 3.84 | I 85% | 0.21 | 0.49 | 0.32 | 0.34 |
| 99 | 3.86 | I 87% | 0.89 | 1.06 | 1.24 | 1.06 |
| 100 | 3.89 | I 95% | 0.75 | 0.77 | 0.67 | 0.73 |
| 101 | 4.05 | I 61% | 0.10 | 0.14 | −0.01 | 0.07 |
| 102 | 4.15 | I 67% | −0.34 | −0.29 | −0.13 | −0.25 |
| 103 | 4.18 | I 77% | 0.19 | 0.01 | 0.15 | 0.12 |
| 104 | 4.47 | I 70% | −0.12 | 0.08 | 0.71 | 0.22 |
| 105 | 4.54 | I 49% | 0.56 | 0.14 | 0.06 | 0.25 |
| 106 | 4.62 | I 54% | −0.23 | −0.17 | −0.22 | −0.20 |
| 107 | 4.77 | I 68% | 0.22 | 0.19 | 0.20 | 0.20 |
| 108 | 4.85 | I 71% | 0.15 | 0.10 | 0.28 | 0.18 |
| 109 | 4.97 | I 85% | 0.19 | 0.22 | 0.36 | 0.26 |
| 110 | 5.00 | I 88% | 0.56 | 0.42 | 0.34 | 0.44 |
| 111 | 5.13 | I 91% | 0.48 | 0.33 | 0.36 | 0.39 |
| 112 | 5.16 | I 64% | 0.55 | 0.26 | 0.36 | 0.39 |
| 113 | 5.29 | I 61% | 0.04 | 0.31 | 0.30 | 0.22 |
| 114 | 5.37 | I 59% | 0.18 | 0.00 | 0.07 | 0.08 |
| 115 | 5.41 | I 56% | −0.16 | 0.23 | 0.09 | 0.05 |
| 116 | 5.50 | I 53% | 0.05 | −0.06 | 0.09 | 0.03 |
| 117 | 5.67 | I 63% | 0.01 | −0.57 | −0.04 | −0.20 |

Over the whole mesh, with the branches numbered by frequency at each wave vector:

| Branch | Range (THz) | Mean γ | Its standard deviation | Heat capacity at 300 K (k) | Mostly |
| --- | --- | --- | --- | --- | --- |
| 1 | 0.14i to 0.40 | 3.79 | 1.16 | 0.963 | I 77% |
| 2 | 0.10 to 0.46 | 3.36 | 0.54 | 1.000 | I 76% |
| 3 | 0.15 to 0.49 | 3.24 | 0.52 | 1.000 | I 78% |
| 4 | 0.30 to 0.54 | 3.18 | 0.52 | 1.000 | I 79% |
| 5 | 0.35 to 0.57 | 2.99 | 0.51 | 0.999 | I 80% |
| 6 | 0.52 to 0.62 | 2.98 | 0.44 | 0.999 | I 82% |
| 7 | 0.56 to 0.65 | 2.83 | 0.34 | 0.999 | I 83% |
| 8 | 0.59 to 0.69 | 2.86 | 0.35 | 0.999 | I 84% |
| 9 | 0.63 to 0.72 | 2.85 | 0.32 | 0.999 | I 85% |
| 10 | 0.65 to 0.74 | 2.85 | 0.30 | 0.999 | I 86% |
| 11 | 0.69 to 0.76 | 2.78 | 0.29 | 0.999 | I 85% |
| 12 | 0.72 to 0.79 | 2.75 | 0.24 | 0.999 | I 84% |
| 13 | 0.74 to 0.81 | 2.75 | 0.27 | 0.999 | I 84% |
| 14 | 0.78 to 0.84 | 2.75 | 0.25 | 0.999 | I 85% |
| 15 | 0.80 to 0.87 | 2.72 | 0.27 | 0.999 | I 84% |
| 16 | 0.84 to 0.89 | 2.69 | 0.29 | 0.998 | I 84% |
| 17 | 0.86 to 0.91 | 2.55 | 0.26 | 0.998 | I 84% |
| 18 | 0.89 to 0.96 | 2.49 | 0.33 | 0.998 | I 83% |
| 19 | 0.91 to 0.97 | 2.43 | 0.29 | 0.998 | I 84% |
| 20 | 0.92 to 0.99 | 2.39 | 0.31 | 0.998 | I 84% |
| 21 | 0.96 to 1.02 | 2.40 | 0.33 | 0.998 | I 84% |
| 22 | 0.99 to 1.03 | 2.34 | 0.31 | 0.998 | I 84% |
| 23 | 1.01 to 1.06 | 2.27 | 0.30 | 0.998 | I 85% |
| 24 | 1.04 to 1.08 | 2.29 | 0.31 | 0.998 | I 85% |
| 25 | 1.05 to 1.11 | 2.11 | 0.29 | 0.998 | I 84% |
| 26 | 1.08 to 1.15 | 2.05 | 0.31 | 0.997 | I 83% |
| 27 | 1.11 to 1.18 | 1.98 | 0.27 | 0.997 | I 83% |
| 28 | 1.14 to 1.21 | 2.01 | 0.29 | 0.997 | I 84% |
| 29 | 1.16 to 1.23 | 2.03 | 0.31 | 0.997 | I 84% |
| 30 | 1.18 to 1.25 | 2.05 | 0.31 | 0.997 | I 84% |
| 31 | 1.21 to 1.28 | 2.03 | 0.29 | 0.997 | I 84% |
| 32 | 1.24 to 1.30 | 1.87 | 0.29 | 0.997 | I 85% |
| 33 | 1.26 to 1.32 | 1.93 | 0.26 | 0.996 | I 85% |
| 34 | 1.29 to 1.34 | 1.82 | 0.25 | 0.996 | I 86% |
| 35 | 1.31 to 1.36 | 1.85 | 0.24 | 0.996 | I 86% |
| 36 | 1.34 to 1.40 | 1.87 | 0.27 | 0.996 | I 86% |
| 37 | 1.36 to 1.42 | 1.90 | 0.29 | 0.996 | I 87% |
| 38 | 1.39 to 1.45 | 1.69 | 0.25 | 0.996 | I 88% |
| 39 | 1.43 to 1.48 | 1.71 | 0.22 | 0.996 | I 87% |
| 40 | 1.45 to 1.51 | 1.73 | 0.16 | 0.995 | I 89% |
| 41 | 1.47 to 1.53 | 1.69 | 0.20 | 0.995 | I 89% |
| 42 | 1.51 to 1.55 | 1.63 | 0.20 | 0.995 | I 85% |
| 43 | 1.54 to 1.59 | 1.59 | 0.18 | 0.995 | I 82% |
| 44 | 1.57 to 1.64 | 1.69 | 0.22 | 0.995 | I 86% |
| 45 | 1.60 to 1.67 | 1.75 | 0.22 | 0.994 | I 88% |
| 46 | 1.61 to 1.70 | 1.71 | 0.28 | 0.994 | I 87% |
| 47 | 1.67 to 1.74 | 1.61 | 0.29 | 0.994 | I 86% |
| 48 | 1.71 to 1.77 | 1.58 | 0.29 | 0.994 | I 87% |
| 49 | 1.74 to 1.79 | 1.42 | 0.32 | 0.993 | I 87% |
| 50 | 1.78 to 1.83 | 1.49 | 0.19 | 0.993 | I 90% |
| 51 | 1.80 to 1.86 | 1.44 | 0.26 | 0.993 | I 89% |
| 52 | 1.82 to 1.88 | 1.52 | 0.30 | 0.993 | I 89% |
| 53 | 1.86 to 1.91 | 1.58 | 0.26 | 0.992 | I 88% |
| 54 | 1.89 to 1.95 | 1.62 | 0.30 | 0.992 | I 86% |
| 55 | 1.92 to 1.98 | 1.50 | 0.18 | 0.992 | I 87% |
| 56 | 1.93 to 2.00 | 1.48 | 0.20 | 0.992 | I 84% |
| 57 | 1.97 to 2.04 | 1.55 | 0.32 | 0.991 | I 85% |
| 58 | 2.00 to 2.08 | 1.61 | 0.45 | 0.991 | I 82% |
| 59 | 2.06 to 2.13 | 1.31 | 0.41 | 0.991 | I 80% |
| 60 | 2.09 to 2.18 | 1.42 | 0.29 | 0.990 | I 77% |
| 61 | 2.13 to 2.22 | 1.42 | 0.27 | 0.990 | I 75% |
| 62 | 2.15 to 2.27 | 1.52 | 0.24 | 0.990 | I 75% |
| 63 | 2.23 to 2.31 | 1.45 | 0.25 | 0.989 | I 75% |
| 64 | 2.28 to 2.35 | 1.32 | 0.22 | 0.989 | I 74% |
| 65 | 2.32 to 2.39 | 1.26 | 0.20 | 0.988 | I 74% |
| 66 | 2.35 to 2.43 | 1.20 | 0.17 | 0.988 | I 74% |
| 67 | 2.42 to 2.48 | 1.01 | 0.23 | 0.987 | I 78% |
| 68 | 2.46 to 2.51 | 0.97 | 0.14 | 0.987 | I 77% |
| 69 | 2.50 to 2.56 | 0.94 | 0.13 | 0.987 | I 79% |
| 70 | 2.53 to 2.59 | 1.04 | 0.10 | 0.986 | I 84% |
| 71 | 2.57 to 2.61 | 0.96 | 0.10 | 0.986 | I 80% |
| 72 | 2.60 to 2.67 | 0.83 | 0.12 | 0.985 | I 79% |
| 73 | 2.63 to 2.69 | 0.78 | 0.12 | 0.985 | I 84% |
| 74 | 2.66 to 2.71 | 0.89 | 0.15 | 0.985 | I 85% |
| 75 | 2.69 to 2.75 | 0.75 | 0.18 | 0.984 | I 86% |
| 76 | 2.71 to 2.78 | 0.68 | 0.15 | 0.984 | I 88% |
| 77 | 2.74 to 2.79 | 0.69 | 0.15 | 0.984 | I 89% |
| 78 | 2.77 to 2.81 | 0.81 | 0.13 | 0.984 | I 91% |
| 79 | 2.80 to 2.86 | 0.75 | 0.12 | 0.983 | I 94% |
| 80 | 2.83 to 2.88 | 0.80 | 0.18 | 0.983 | I 94% |
| 81 | 2.87 to 2.93 | 0.87 | 0.24 | 0.982 | I 92% |
| 82 | 2.90 to 2.95 | 1.10 | 0.44 | 0.982 | I 93% |
| 83 | 2.93 to 2.98 | 0.93 | 0.19 | 0.982 | I 92% |
| 84 | 2.97 to 3.00 | 0.86 | 0.15 | 0.981 | I 93% |
| 85 | 3.01 to 3.08 | 1.42 | 0.76 | 0.980 | I 95% |
| 86 | 3.04 to 3.12 | 1.47 | 0.41 | 0.980 | I 95% |
| 87 | 3.13 to 3.21 | 0.58 | 0.35 | 0.979 | I 93% |
| 88 | 3.21 to 3.27 | 0.36 | 0.10 | 0.978 | I 84% |
| 89 | 3.29 to 3.35 | 0.25 | 0.02 | 0.977 | I 86% |
| 90 | 3.40 to 3.45 | 0.19 | 0.07 | 0.975 | I 83% |
| 91 | 3.45 to 3.49 | 0.10 | 0.06 | 0.975 | I 91% |
| 92 | 3.52 to 3.58 | 0.27 | 0.07 | 0.974 | I 90% |
| 93 | 3.59 to 3.64 | 0.44 | 0.10 | 0.973 | I 76% |
| 94 | 3.62 to 3.69 | 0.58 | 0.12 | 0.972 | I 91% |
| 95 | 3.67 to 3.75 | 0.37 | 0.15 | 0.971 | I 81% |
| 96 | 3.72 to 3.77 | 0.64 | 0.13 | 0.971 | I 89% |
| 97 | 3.79 to 3.82 | 0.67 | 0.19 | 0.970 | I 90% |
| 98 | 3.81 to 3.87 | 0.59 | 0.23 | 0.969 | I 83% |
| 99 | 3.85 to 3.89 | 0.63 | 0.35 | 0.969 | I 80% |
| 100 | 3.89 to 3.96 | 0.51 | 0.07 | 0.968 | I 94% |
| 101 | 4.03 to 4.08 | 0.05 | 0.03 | 0.966 | I 60% |
| 102 | 4.14 to 4.20 | −0.29 | 0.02 | 0.964 | I 64% |
| 103 | 4.19 to 4.45 | 0.21 | 0.06 | 0.961 | I 73% |
| 104 | 4.48 to 4.54 | 0.20 | 0.03 | 0.958 | I 53% |
| 105 | 4.53 to 4.64 | −0.01 | 0.12 | 0.956 | I 57% |
| 106 | 4.62 to 4.74 | 0.02 | 0.11 | 0.955 | I 58% |
| 107 | 4.70 to 4.84 | 0.22 | 0.07 | 0.953 | I 67% |
| 108 | 4.84 to 4.93 | 0.29 | 0.04 | 0.951 | I 74% |
| 109 | 4.93 to 4.99 | 0.28 | 0.05 | 0.949 | I 87% |
| 110 | 4.98 to 5.06 | 0.45 | 0.07 | 0.948 | I 82% |
| 111 | 5.05 to 5.13 | 0.34 | 0.05 | 0.947 | I 85% |
| 112 | 5.13 to 5.23 | 0.37 | 0.05 | 0.945 | I 72% |
| 113 | 5.23 to 5.35 | 0.26 | 0.03 | 0.942 | I 62% |
| 114 | 5.37 to 5.44 | 0.09 | 0.08 | 0.940 | I 58% |
| 115 | 5.41 to 5.48 | 0.07 | 0.07 | 0.939 | I 55% |
| 116 | 5.48 to 5.54 | 0.14 | 0.05 | 0.938 | I 54% |
| 117 | 5.66 to 5.69 | −0.16 | 0.02 | 0.934 | I 63% |

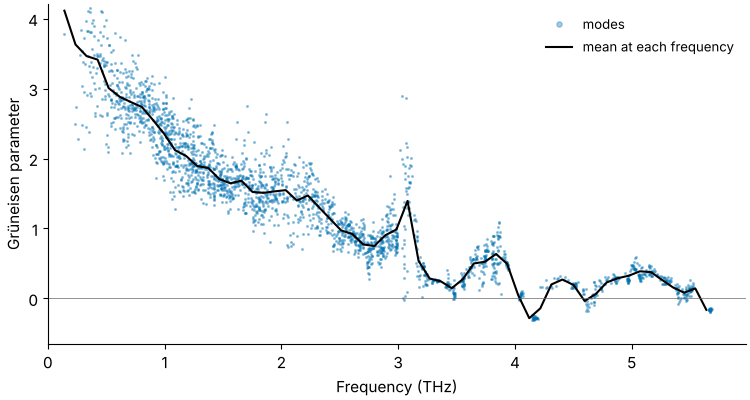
The volume Grüneisen parameters of 2,500 modes of ordering F3-1 picked at random from the mesh, of which 9 lie outside the plot. A positive one softens as the crystal swells. Modes with a negative one hold 2.9% of the heat capacity at 300 K.

#### Expansion to first order

Warming at a fixed cell builds up a thermal pressure, positive in compression, whose slope with temperature is Σ c·γᵢ/V over the modes, where c is a mode's heat capacity. Letting the cell yield turns that into α = S·Σ c·γ/V. At 300 K, Cv = 2.9515 k per atom and V = 39.342 Å³ per atom, so Cv/V = 1.0358 MPa/K.

| Direction | γ, weighted by heat capacity | Thermal pressure's slope (MPa/K) | α (10⁻⁶/K) |
| --- | --- | --- | --- |
| xx | 1.554 | 1.609 | 42.14 |
| yy | 1.454 | 1.506 | 41.51 |
| zz | 1.233 | 1.277 | 28.13 |
| yz | −0.041 | −0.043 | 1.88 |
| xz | 0.088 | 0.091 | 55.16 |
| xy | 0.130 | 0.135 | 16.99 |

The first three add up to a volume coefficient of 111.8×10⁻⁶/K, and the shears are engineering strains. The tensor's principal values are 6.1, 39.9, 65.8×10⁻⁶/K. Zero-point motion alone swells the static cell by 0.40% in volume. The heat capacity at constant pressure adds T·V·α·C·α, which is 0.1483 k per atom at 300 K.

| T (K) | γ = αBV/Cv | α along a (10⁻⁶/K) | along b | along c | α volume | Volume over the static one (%) | Cp (J/(K mol of atoms)) |
| --- | --- | --- | --- | --- | --- | --- | --- |
| 30 | 2.050 | 26.79 | 21.80 | 11.36 | 73.22 | 0.514 | 11.154 |
| 40 | 1.867 | 31.50 | 25.66 | 15.18 | 85.18 | 0.594 | 14.280 |
| 50 | 1.745 | 34.49 | 28.08 | 17.81 | 92.70 | 0.683 | 16.651 |
| 75 | 1.583 | 38.31 | 31.21 | 21.45 | 102.27 | 0.929 | 20.335 |
| 100 | 1.511 | 39.96 | 32.59 | 23.14 | 106.38 | 1.190 | 22.248 |
| 125 | 1.474 | 40.80 | 33.29 | 24.03 | 108.46 | 1.459 | 23.345 |
| 150 | 1.453 | 41.27 | 33.70 | 24.55 | 109.65 | 1.732 | 24.040 |
| 200 | 1.432 | 41.77 | 34.12 | 25.09 | 110.87 | 2.284 | 24.878 |
| 250 | 1.421 | 42.00 | 34.32 | 25.35 | 111.45 | 2.840 | 25.393 |
| 300 | 1.415 | 42.13 | 34.43 | 25.50 | 111.77 | 3.398 | 25.773 |
| 350 | 1.412 | 42.21 | 34.50 | 25.59 | 111.97 | 3.957 | 26.087 |
| 400 | 1.410 | 42.26 | 34.55 | 25.64 | 112.09 | 4.517 | 26.364 |
| 450 | 1.408 | 42.30 | 34.58 | 25.68 | 112.18 | 5.078 | 26.620 |

Under 30 K the mesh is too coarse for the few modes that count. By 500 K the strain from warming has passed 1.7% in the mean or 3% in one direction, and a theory of first order gives no value.

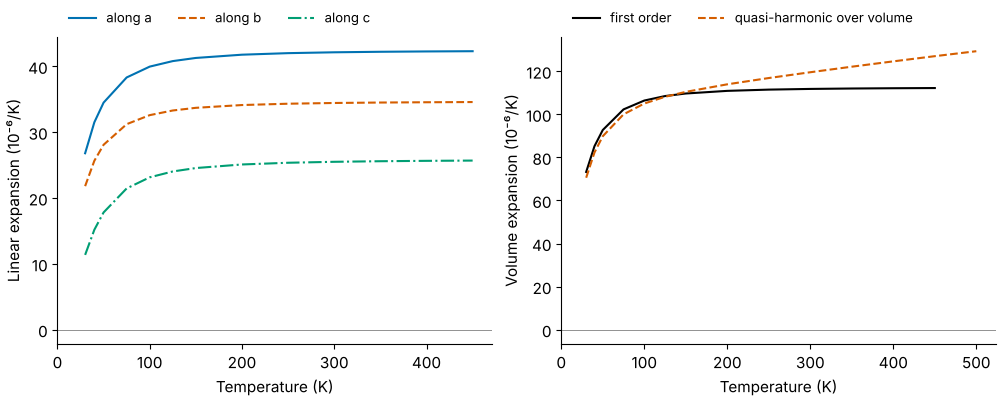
The coefficients of thermal expansion of ordering F3-1, along the conventional cell's axes to first order (left) and of its volume (right). The first-order curves end before the strain from warming passes 1.7% in the mean or 3% in one direction. The quasi-harmonic curve ends where its least free energy leaves the volumes in the fit, or at 1,000 K.

#### The quasi-harmonic approximation over volume

At each of these volumes the cell's shape and the atoms were relaxed in the static potential, and the phonons were calculated again. Energies are in meV per atom, the static one being measured from the static minimum.

| Change (%) | Volume (Å³/atom) | Static energy | Static pressure (GPa) | Lowest mode (THz) | Mean (THz) | Phonons' free energy at 0 K | 300 K | 600 K | 900 K | In the fit |
| --- | --- | --- | --- | --- | --- | --- | --- | --- | --- | --- |
| −3.5 | 37.965 | 2.22 | 0.546 | 0.09i | 2.444 | 15.16 | −86.65 | −281.76 | −517.23 | yes |
| −2.0 | 38.555 | 0.69 | 0.290 | 0.11i | 2.409 | 14.94 | −88.26 | −284.96 | −522.02 | yes |
| −1.0 | 38.948 | 0.17 | 0.139 | 0.13i | 2.390 | 14.83 | −89.23 | −286.88 | −524.89 | yes |
| 0.0 | 39.342 | 0.00 | 0.000 | 0.14i | 2.370 | 14.70 | −90.26 | −288.94 | −527.98 | yes |
| 1.0 | 39.735 | 0.16 | −0.124 | 0.14i | 2.350 | 14.58 | −91.36 | −291.13 | −531.26 | yes |
| 2.0 | 40.128 | 0.60 | −0.237 | 0.15i | 2.331 | 14.46 | −92.36 | −293.12 | −534.24 | yes |
| 3.5 | 40.719 | 1.75 | −0.383 | 0.16i | 2.303 | 14.29 | −93.93 | −296.24 | −538.91 | yes |
| 5.0 | 41.309 | 3.39 | −0.507 | 0.17i | 2.283 | 14.16 | −95.17 | −298.70 | −542.58 | yes |
| 7.0 | 42.095 | 6.23 | −0.642 | 0.18i | 2.257 | 14.00 | −96.84 | −302.01 | −547.53 | yes |
| 9.5 | 43.079 | 10.59 | −0.770 | 0.18i | 2.228 | 13.82 | −98.83 | −305.95 | −553.42 | no |

Modes that are imaginary or under 0.1 THz are left out of the sums, and take their entropy with them. So the fit uses the longest run of volumes round the static one in which a real lowest mode keeps a third of its frequency, the share that is left out changes by under 0.05%, the cell relaxed, and the results lie on smooth curves.

The static energy is fitted by a third-order Birch–Murnaghan curve, which gives the calculated pressures within 0.01 GPa, and the phonons' free energy by a parabola, which misses it at 300 K by at most 0.143 meV per atom. Their sum F is least at the equilibrium volume. There B = V·∂²F/∂V², α = (∂s/∂V)/B with s the entropy, and Cp = Cv + T·V·B·α².

| T (K) | Volume (Å³/atom) | B (GPa) | α volume (10⁻⁶/K) | The same to first order | Cp (J/(K mol of atoms)) |
| --- | --- | --- | --- | --- | --- |
| 0 | 39.4920 | 12.9 | 0.0 | 0.0 | 0.000 |
| 50 | 39.5984 | 12.6 | 89.8 | 92.7 | 16.690 |
| 75 | 39.6934 | 12.4 | 100.0 | 102.3 | 20.344 |
| 100 | 39.7956 | 12.2 | 105.0 | 106.4 | 22.233 |
| 125 | 39.9020 | 11.9 | 108.1 | 108.5 | 23.309 |
| 150 | 40.0114 | 11.7 | 110.4 | 109.6 | 23.988 |
| 200 | 40.2366 | 11.3 | 113.9 | 110.9 | 24.797 |
| 250 | 40.4689 | 10.9 | 116.8 | 111.5 | 25.290 |
| 300 | 40.7085 | 10.5 | 119.5 | 111.8 | 25.651 |
| 350 | 40.9553 | 10.1 | 122.1 | 112.0 | 25.947 |
| 400 | 41.2084 | 9.7 | 124.6 | 112.1 | 26.208 |
| 450 | 41.4686 | 9.3 | 127.0 | 112.2 | 26.448 |
| 500 | 41.7351 | 9.0 | 129.3 | none | 26.672 |

By 600 K the least free energy has left the volumes in the fit, and no value is given.

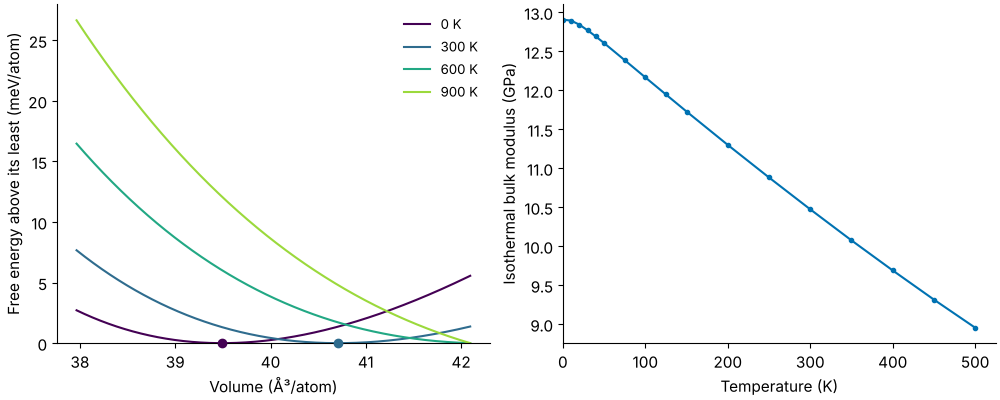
The fitted quasi-harmonic free energy of ordering F3-1 against volume, each curve measured from its own lowest value, with a dot on each minimum that lies inside the range (left). The bulk modulus is the curvature at the minimum (right).

#### Error bars

The first-order calculation was repeated with a supercell of 429 atoms, a mesh of 6×6×4 and strains of ±1.0%. Its lowest mode is 0.09 THz. At 300 K the two runs give the following.

| Run | α along a (10⁻⁶/K) | along b | along c | α volume | γ = αBV/Cv | Static B (GPa) | Cp (J/(K mol of atoms)) | Entropy (J/(K mol of atoms)) |
| --- | --- | --- | --- | --- | --- | --- | --- | --- |
| Main | 42.13 | 34.43 | 25.50 | 111.77 | 1.42 | 13.12 | 25.77 | 54.37 |
| Repeated | 39.57 | 37.21 | 23.68 | 109.32 | 1.39 | 13.15 | 25.73 | 54.39 |

The fit over volume was repeated without an outer volume.

| Fit | B (GPa) | α volume (10⁻⁶/K) |
| --- | --- | --- |
| All volumes | 10.47 | 119.52 |
| Without the smallest | 10.77 | 116.00 |
| Without the largest | 9.94 | 129.97 |

| Value | Source | Arithmetic | Change |
| --- | --- | --- | --- |
| Volume expansion, first order (10⁻⁶/K) | supercell, mesh and strain | 109.32 − 111.77 | −2.45 |
| Volume expansion, first order (10⁻⁶/K) | the two theories | 119.52 − 111.77 | 7.75 |
| Volume expansion, quasi-harmonic over volume (10⁻⁶/K) | the two theories | 111.77 − 119.52 | −7.75 |
| Volume expansion, quasi-harmonic over volume (10⁻⁶/K) | the fit's range | 129.97 − 119.52 | 10.45 |
| Grüneisen parameter, αBV/Cv | supercell, mesh and strain | 1.39 − 1.42 | −0.03 |
| Grüneisen parameter, αBV/Cv | the two theories | 7.75 × 0.0127, which is BV/Cv in 10⁶ K | 0.10 |
| Cp (J/(K mol of atoms)) | supercell, mesh and strain | 25.73 − 25.77 | −0.04 |
| Cp (J/(K mol of atoms)) | the expansion's bar | 2 × 8.13/111.77 × 1.23, which is Cp − Cv | 0.18 |
| Vibrational entropy (J/(K mol of atoms)) | supercell, mesh and strain | 54.39 − 54.37 | 0.02 |
| Static bulk modulus (GPa) | supercell, mesh and strain | 13.15 − 13.12 | 0.03 |
| Bulk modulus, quasi-harmonic over volume (GPa) | the fit's range | 9.94 − 10.47 | −0.53 |

A value's bar is the root of the sum of the squares of its changes, and at least one in the last place that is printed.

### Ordering F3-3

The ordering (P1, 39 atoms) was taken from DFT and relaxed again in the learned potential, since phonons need a structure at rest in the forces that are used. Its volume went from 41.101 to 39.315 Å³ per atom, a change of −4.3%, and the furthest that an atom moved within the cell was 0.142 Å. The conventional cell is then a = 11.453, b = 11.553 and c = 13.707 Å, with α = 100.6°, β = 93.5° and γ = 119.1°.

The force constants come from moving each of the 39 atoms of the primitive cell by ±0.02 Å along three axes, in a supercell of 1092 atoms whose shortest repeat is 36.8 Å. On a mesh of 8×8×6 wave vectors, which avoids Γ, the frequencies reach 5.68 THz and average 2.36 THz. As interpolated, the lowest is imaginary, at 0.14i THz, and the 0.03% of the modes that are imaginary or under 0.1 THz are left out of every sum.

The softest interpolated modes were calculated again in supercells that hold their wave vectors, which are given in the conventional cell's reciprocal axes.

| q | Atoms in the supercell | Lowest mode as interpolated (THz) | Calculated directly (THz) |
| --- | --- | --- | --- |
| (0, 0, 1/2) | 78 | 0.17i | 0.20 |

The mesh's modes are spread as follows, per atom of the crystal. Each mode is divided among the elements by their shares of its kinetic energy.

| Frequency (THz) | All | Sb | I | W | Bi |
| --- | --- | --- | --- | --- | --- |
| 0.00 to 0.19 | 0.0044 | 0.0001 | 0.0033 | 0.0005 | 0.0005 |
| 0.19 to 0.38 | 0.0445 | 0.0011 | 0.0339 | 0.0033 | 0.0062 |
| 0.38 to 0.57 | 0.0948 | 0.0016 | 0.0749 | 0.0065 | 0.0118 |
| 0.57 to 0.76 | 0.1595 | 0.0017 | 0.1342 | 0.0088 | 0.0148 |
| 0.76 to 0.95 | 0.1784 | 0.0020 | 0.1497 | 0.0097 | 0.0170 |
| 0.95 to 1.14 | 0.1979 | 0.0026 | 0.1675 | 0.0100 | 0.0177 |
| 1.14 to 1.33 | 0.1832 | 0.0037 | 0.1560 | 0.0086 | 0.0149 |
| 1.33 to 1.51 | 0.1826 | 0.0045 | 0.1593 | 0.0052 | 0.0136 |
| 1.51 to 1.70 | 0.1580 | 0.0032 | 0.1363 | 0.0037 | 0.0149 |
| 1.70 to 1.89 | 0.1668 | 0.0043 | 0.1441 | 0.0048 | 0.0136 |
| 1.89 to 2.08 | 0.1237 | 0.0034 | 0.1045 | 0.0069 | 0.0088 |
| 2.08 to 2.27 | 0.1055 | 0.0020 | 0.0812 | 0.0158 | 0.0065 |
| 2.27 to 2.46 | 0.1167 | 0.0023 | 0.0891 | 0.0183 | 0.0071 |
| 2.46 to 2.65 | 0.1321 | 0.0021 | 0.1054 | 0.0210 | 0.0036 |
| 2.65 to 2.84 | 0.1652 | 0.0021 | 0.1456 | 0.0138 | 0.0037 |
| 2.84 to 3.03 | 0.1525 | 0.0019 | 0.1418 | 0.0045 | 0.0043 |
| 3.03 to 3.22 | 0.0686 | 0.0005 | 0.0641 | 0.0018 | 0.0023 |
| 3.22 to 3.41 | 0.0419 | 0.0009 | 0.0345 | 0.0005 | 0.0061 |
| 3.41 to 3.60 | 0.0833 | 0.0012 | 0.0733 | 0.0003 | 0.0085 |
| 3.60 to 3.79 | 0.1034 | 0.0019 | 0.0891 | 0.0003 | 0.0121 |
| 3.79 to 3.98 | 0.1006 | 0.0014 | 0.0869 | 0.0005 | 0.0118 |
| 3.98 to 4.16 | 0.0008 | 0.0000 | 0.0006 | 0.0001 | 0.0001 |
| 4.16 to 4.35 | 0.0704 | 0.0106 | 0.0415 | 0.0040 | 0.0143 |
| 4.35 to 4.54 | 0.0577 | 0.0117 | 0.0327 | 0.0045 | 0.0088 |
| 4.54 to 4.73 | 0.0507 | 0.0078 | 0.0298 | 0.0073 | 0.0058 |
| 4.73 to 4.92 | 0.0507 | 0.0016 | 0.0364 | 0.0118 | 0.0011 |
| 4.92 to 5.11 | 0.0641 | 0.0002 | 0.0553 | 0.0084 | 0.0002 |
| 5.11 to 5.30 | 0.0395 | 0.0002 | 0.0293 | 0.0098 | 0.0003 |
| 5.30 to 5.49 | 0.0511 | 0.0002 | 0.0309 | 0.0198 | 0.0002 |
| 5.49 to 5.68 | 0.0507 | 0.0002 | 0.0301 | 0.0204 | 0.0001 |

#### Heat capacity and entropy

With x = hν/kT, a mode adds k·x²eˣ/(eˣ − 1)² to the heat capacity, k[x/(eˣ − 1) − ln(1 − e⁻ˣ)] to the entropy, and hν/2 + kT ln(1 − e⁻ˣ) to the free energy. These are averaged over the mesh, and given per atom. The mean square frequency is 7.54 THz², which corresponds to a Debye temperature of (h/k)·√(5⟨ν²⟩/3) = 170 K.

| T (K) | Free energy (meV) | Energy (meV) | Entropy (k) | Cv (k) | Cv (J/(g K)) |
| --- | --- | --- | --- | --- | --- |
| 0 | 14.67 | 14.67 | 0.0000 | 0.0000 | 0.0000 |
| 30 | 13.74 | 16.20 | 0.9520 | 1.3362 | 0.0808 |
| 40 | 12.73 | 17.52 | 1.3895 | 1.7067 | 0.1032 |
| 50 | 11.35 | 19.12 | 1.8020 | 1.9867 | 0.1202 |
| 75 | 6.47 | 23.92 | 2.6990 | 2.4160 | 0.1461 |
| 100 | −0.15 | 29.38 | 3.4270 | 2.6322 | 0.1592 |
| 125 | −8.20 | 35.19 | 4.0282 | 2.7505 | 0.1664 |
| 150 | −17.44 | 41.20 | 4.5364 | 2.8207 | 0.1706 |
| 200 | −38.84 | 53.53 | 5.3595 | 2.8953 | 0.1751 |
| 250 | −63.38 | 66.09 | 6.0099 | 2.9316 | 0.1773 |
| 300 | −90.47 | 78.77 | 6.5464 | 2.9518 | 0.1785 |
| 350 | −119.68 | 91.52 | 7.0024 | 2.9641 | 0.1793 |
| 400 | −150.72 | 104.31 | 7.3987 | 2.9722 | 0.1798 |
| 450 | −183.37 | 117.13 | 7.7492 | 2.9778 | 0.1801 |
| 500 | −217.45 | 129.97 | 8.0631 | 2.9818 | 0.1804 |
| 600 | −289.34 | 155.69 | 8.6073 | 2.9871 | 0.1807 |
| 700 | −365.55 | 181.44 | 9.0680 | 2.9902 | 0.1809 |
| 800 | −445.45 | 207.22 | 9.4674 | 2.9923 | 0.1810 |
| 900 | −528.59 | 233.01 | 9.8200 | 2.9937 | 0.1811 |
| 1000 | −614.59 | 258.81 | 10.1354 | 2.9947 | 0.1811 |

#### Stiffness

The cell was strained by ±0.6% in each of the six Voigt directions, with shears as engineering strains, and its atoms were relaxed each time. x, y and z are the Cartesian axes in which the conventional cell's unit vectors are a = (1.000, 0.000, 0.000), b = (−0.487, 0.873, 0.001), c = (−0.062, −0.245, 0.967). Stresses are in GPa, and positive in tension.

| Strain | xx | yy | zz | yz | xz | xy | Energy (meV/atom) | Largest shift (Å) |
| --- | --- | --- | --- | --- | --- | --- | --- | --- |
| +xx | 0.139 | 0.058 | 0.041 | −0.001 | −0.002 | 0.002 | 0.104 | 0.023 |
| −xx | −0.152 | −0.062 | −0.044 | 0.001 | 0.002 | −0.003 | 0.110 | 0.020 |
| +yy | 0.057 | 0.130 | 0.039 | 0.000 | −0.002 | 0.004 | 0.097 | 0.026 |
| −yy | −0.062 | −0.143 | −0.043 | 0.000 | 0.003 | −0.004 | 0.105 | 0.024 |
| +zz | 0.040 | 0.040 | 0.152 | 0.001 | −0.005 | 0.004 | 0.114 | 0.033 |
| −zz | −0.045 | −0.043 | −0.168 | −0.001 | 0.007 | −0.004 | 0.123 | 0.031 |
| +yz | −0.001 | 0.001 | 0.000 | 0.017 | 0.000 | −0.005 | 0.013 | 0.025 |
| −yz | 0.001 | 0.000 | −0.001 | −0.017 | 0.000 | 0.005 | 0.014 | 0.024 |
| +xz | −0.002 | −0.002 | −0.007 | 0.000 | 0.016 | −0.002 | 0.013 | 0.019 |
| −xz | 0.002 | 0.003 | 0.006 | 0.000 | −0.016 | 0.002 | 0.013 | 0.020 |
| +xy | 0.002 | 0.003 | 0.004 | −0.005 | −0.002 | 0.033 | 0.025 | 0.024 |
| −xy | −0.003 | −0.005 | −0.004 | 0.006 | 0.002 | −0.035 | 0.027 | 0.024 |

Each column of the stiffness is the difference between two such stresses over 0.012. So C₁₁ = (0.139 − (−0.152))/0.012 = 24.2 GPa. Making the matrix symmetric and giving it the relaxed structure's symmetry changes no entry by more than 0.1 GPa.

| C (GPa) | xx | yy | zz | yz | xz | xy |
| --- | --- | --- | --- | --- | --- | --- |
| xx | 24.2 | 9.9 | 7.1 | −0.2 | −0.4 | 0.4 |
| yy | 9.9 | 22.7 | 6.8 | 0.1 | −0.4 | 0.7 |
| zz | 7.1 | 6.8 | 26.7 | 0.1 | −1.0 | 0.7 |
| yz | −0.2 | 0.1 | 0.1 | 2.9 | 0.0 | −0.9 |
| xz | −0.4 | −0.4 | −1.0 | 0.0 | 2.6 | −0.3 |
| xy | 0.4 | 0.7 | 0.7 | −0.9 | −0.3 | 5.7 |

Its least eigenvalue is 2.5 GPa, so it resists every strain. Its inverse is the compliance S, and one over the sum of S's upper left nine entries is the static bulk modulus under even pressure, 13.3 GPa.

#### Grüneisen parameters

The force constants were calculated again in each of the twelve strained cells. A mode with eigenvector e and angular frequency ω then has γᵢ = −⟨e|∂D/∂εᵢ|e⟩/(2ω²) = −∂ln ω/∂εᵢ, where D is the dynamical matrix, and its volume parameter is the mean of γ along x, y and z. The optical modes at Γ are these. Modes within 0.005 THz share their mean. No separate long-range electric term is added to the phonons, so the splitting of longitudinal from transverse optical modes is missing at Γ and rough near it.

| Mode | THz | Mostly | γ xx | γ yy | γ zz | γ volume |
| --- | --- | --- | --- | --- | --- | --- |
| 4 | 0.31 | I 79% | 1.27 | 2.96 | −1.13 | 1.03 |
| 5 | 0.32 | I 71% | 5.29 | 1.66 | 4.12 | 3.69 |
| 6 | 0.49 | I 82% | 6.25 | 4.71 | −0.21 | 3.58 |
| 7 | 0.57 | I 81% | 4.93 | 2.88 | 1.02 | 2.94 |
| 8 | 0.59 | I 93% | 3.26 | 4.98 | 1.58 | 3.27 |
| 9 | 0.65 | I 94% | 3.58 | 4.41 | 2.22 | 3.40 |
| 10 | 0.68 | I 94% | 2.97 | 2.01 | 3.91 | 2.96 |
| 11 | 0.70 | I 82% | 2.13 | 3.98 | −0.76 | 1.79 |
| 12 | 0.75 | I 81% | 1.53 | 2.66 | 5.46 | 3.21 |
| 13 | 0.78 | I 89% | 1.63 | 4.00 | 2.58 | 2.74 |
| 14 | 0.83 | I 85% | 3.13 | 2.17 | 2.81 | 2.70 |
| 15 | 0.84 | I 77% | 2.69 | 2.81 | 1.48 | 2.33 |
| 16 | 0.87 | I 88% | 4.02 | 2.04 | 3.63 | 3.23 |
| 17 | 0.90 | I 90% | 2.57 | 2.95 | 1.34 | 2.29 |
| 18 | 0.96 | I 79% | 2.83 | 2.29 | 1.13 | 2.08 |
| 19 | 0.98 | I 91% | 2.17 | 2.20 | 2.15 | 2.17 |
| 20 | 0.99 | I 86% | 2.57 | 2.68 | 2.13 | 2.46 |
| 21 | 0.99 | I 85% | 2.57 | 2.68 | 2.13 | 2.46 |
| 22 | 1.03 | I 76% | 1.34 | 2.74 | 1.02 | 1.70 |
| 23 | 1.05 | I 79% | 2.86 | 1.82 | 1.19 | 1.96 |
| 24 | 1.07 | I 86% | 1.83 | 3.13 | 3.28 | 2.75 |
| 25 | 1.08 | I 84% | 3.95 | 2.64 | 2.13 | 2.91 |
| 26 | 1.12 | I 79% | 1.88 | 2.74 | 2.74 | 2.46 |
| 27 | 1.17 | I 82% | 3.75 | 2.00 | 2.27 | 2.67 |
| 28 | 1.22 | I 84% | 3.28 | 2.94 | 1.40 | 2.54 |
| 29 | 1.24 | I 83% | 1.95 | 1.88 | 2.41 | 2.08 |
| 30 | 1.24 | I 89% | 1.95 | 1.88 | 2.41 | 2.08 |
| 31 | 1.27 | I 82% | 2.81 | 1.28 | 1.67 | 1.92 |
| 32 | 1.30 | I 85% | 1.90 | 2.28 | 1.00 | 1.73 |
| 33 | 1.31 | I 87% | 1.69 | 1.31 | 0.56 | 1.18 |
| 34 | 1.34 | I 88% | 2.74 | 2.19 | 1.73 | 2.22 |
| 35 | 1.34 | I 91% | 2.74 | 2.19 | 1.73 | 2.22 |
| 36 | 1.38 | I 86% | 2.92 | 1.99 | 1.48 | 2.13 |
| 37 | 1.39 | I 85% | 2.64 | 1.49 | 1.00 | 1.71 |
| 38 | 1.41 | I 82% | 2.13 | 1.74 | 0.94 | 1.60 |
| 39 | 1.45 | I 95% | 2.51 | 1.47 | 1.78 | 1.92 |
| 40 | 1.46 | I 85% | 1.61 | 0.33 | 1.41 | 1.12 |
| 41 | 1.49 | I 88% | 2.52 | 1.31 | 1.76 | 1.87 |
| 42 | 1.51 | I 80% | 1.47 | 1.46 | 1.83 | 1.59 |
| 43 | 1.57 | I 93% | 2.87 | 2.33 | 1.42 | 2.21 |
| 44 | 1.60 | I 83% | 1.80 | 1.50 | 1.20 | 1.50 |
| 45 | 1.61 | I 85% | 1.61 | 1.12 | 1.66 | 1.46 |
| 46 | 1.63 | I 81% | 2.07 | 2.05 | 2.02 | 2.05 |
| 47 | 1.67 | I 80% | 1.21 | 1.04 | 1.79 | 1.35 |
| 48 | 1.69 | I 94% | 2.04 | 1.59 | 1.73 | 1.79 |
| 49 | 1.71 | I 88% | 0.60 | 0.72 | 1.49 | 0.94 |
| 50 | 1.77 | I 75% | 1.35 | 0.65 | 1.52 | 1.17 |
| 51 | 1.80 | I 87% | 2.05 | 1.15 | 1.19 | 1.46 |
| 52 | 1.85 | I 86% | 1.46 | 1.17 | 1.70 | 1.44 |
| 53 | 1.86 | I 77% | 1.66 | 1.21 | 1.47 | 1.44 |
| 54 | 1.88 | I 92% | 2.36 | 1.10 | 2.45 | 1.97 |
| 55 | 1.95 | I 83% | 1.76 | 0.78 | 1.05 | 1.20 |
| 56 | 1.97 | I 75% | 1.58 | 1.15 | 0.86 | 1.19 |
| 57 | 1.99 | I 86% | 2.09 | 1.05 | 1.38 | 1.51 |
| 58 | 2.02 | I 71% | 1.73 | 1.00 | 0.60 | 1.11 |
| 59 | 2.04 | I 79% | 1.29 | 1.67 | 1.30 | 1.42 |
| 60 | 2.11 | I 80% | 2.15 | 1.71 | 0.88 | 1.58 |
| 61 | 2.13 | I 85% | 2.17 | 2.20 | 1.78 | 2.05 |
| 62 | 2.18 | I 85% | 1.46 | 1.05 | 1.96 | 1.49 |
| 63 | 2.23 | I 80% | 1.45 | 0.57 | 2.06 | 1.36 |
| 64 | 2.31 | I 71% | 1.09 | 0.93 | 1.76 | 1.26 |
| 65 | 2.32 | I 75% | 1.46 | 1.34 | 1.24 | 1.35 |
| 66 | 2.40 | I 75% | 1.09 | 1.00 | 1.23 | 1.11 |
| 67 | 2.42 | I 83% | 1.33 | 1.06 | 1.70 | 1.37 |
| 68 | 2.50 | I 73% | 1.31 | 0.88 | 0.69 | 0.96 |
| 69 | 2.54 | I 80% | 1.09 | 0.94 | 0.90 | 0.97 |
| 70 | 2.57 | I 84% | 1.02 | 1.46 | 1.17 | 1.22 |
| 71 | 2.58 | I 87% | 1.31 | 1.41 | 1.51 | 1.41 |
| 72 | 2.67 | I 80% | 0.83 | 0.74 | 0.89 | 0.82 |
| 73 | 2.67 | I 87% | 0.83 | 0.74 | 0.89 | 0.82 |
| 74 | 2.71 | I 80% | 1.02 | 0.89 | 1.16 | 1.02 |
| 75 | 2.76 | I 91% | 0.82 | 0.24 | 1.04 | 0.70 |
| 76 | 2.77 | I 86% | 0.80 | 0.17 | 0.83 | 0.60 |
| 77 | 2.80 | I 95% | 1.18 | 0.71 | 0.89 | 0.93 |
| 78 | 2.80 | I 92% | 0.56 | 0.48 | 0.61 | 0.55 |
| 79 | 2.84 | I 92% | 0.68 | 0.42 | 0.80 | 0.63 |
| 80 | 2.85 | I 87% | 0.81 | 1.18 | 0.91 | 0.97 |
| 81 | 2.87 | I 90% | 0.98 | 0.70 | 1.50 | 1.06 |
| 82 | 2.92 | I 94% | 0.81 | 0.77 | 1.07 | 0.88 |
| 83 | 2.94 | I 97% | 0.99 | 0.66 | 0.93 | 0.86 |
| 84 | 2.98 | I 92% | 1.26 | 0.44 | 2.03 | 1.24 |
| 85 | 3.01 | I 95% | 0.76 | 0.99 | 0.99 | 0.91 |
| 86 | 3.04 | I 92% | 0.96 | 0.58 | 0.90 | 0.81 |
| 87 | 3.19 | I 94% | 0.42 | −0.11 | 0.42 | 0.24 |
| 88 | 3.22 | I 83% | 0.87 | 0.00 | 0.26 | 0.37 |
| 89 | 3.37 | I 81% | −0.04 | 0.26 | −0.08 | 0.05 |
| 90 | 3.47 | I 89% | 0.58 | −0.29 | 0.09 | 0.13 |
| 91 | 3.54 | I 84% | 0.63 | 0.18 | 0.31 | 0.37 |
| 92 | 3.55 | I 89% | 0.31 | −0.23 | 0.47 | 0.18 |
| 93 | 3.58 | I 82% | 0.27 | 0.39 | 0.18 | 0.28 |
| 94 | 3.65 | I 73% | −0.05 | −0.34 | 0.01 | −0.13 |
| 95 | 3.68 | I 93% | 0.61 | 0.58 | 0.43 | 0.54 |
| 96 | 3.73 | I 80% | 0.07 | 0.19 | 0.03 | 0.10 |
| 97 | 3.79 | I 89% | 0.36 | 0.83 | 0.75 | 0.64 |
| 98 | 3.81 | I 92% | 0.71 | 0.87 | 0.88 | 0.82 |
| 99 | 3.85 | I 93% | 0.96 | 0.98 | 1.15 | 1.03 |
| 100 | 3.89 | I 93% | 0.75 | 0.78 | 0.52 | 0.68 |
| 101 | 4.14 | I 80% | 0.23 | 0.05 | −0.05 | 0.07 |
| 102 | 4.21 | I 58% | −0.04 | −0.15 | 0.07 | −0.04 |
| 103 | 4.29 | I 49% | 0.32 | −0.09 | 0.08 | 0.10 |
| 104 | 4.41 | I 59% | −0.03 | −0.01 | −0.10 | −0.04 |
| 105 | 4.50 | I 68% | −0.05 | 0.00 | 0.47 | 0.14 |
| 106 | 4.53 | I 54% | −0.01 | −0.04 | −0.35 | −0.13 |
| 107 | 4.57 | I 57% | −0.05 | 0.13 | 0.21 | 0.10 |
| 108 | 4.77 | I 68% | 0.23 | 0.18 | 0.20 | 0.20 |
| 109 | 4.91 | I 78% | 0.09 | 0.11 | 0.38 | 0.19 |
| 110 | 4.98 | I 94% | 0.33 | 0.38 | 0.40 | 0.37 |
| 111 | 5.03 | I 70% | 0.65 | 0.38 | 0.29 | 0.44 |
| 112 | 5.14 | I 92% | 0.44 | 0.32 | 0.38 | 0.38 |
| 113 | 5.22 | I 66% | 0.56 | 0.33 | 0.40 | 0.43 |
| 114 | 5.34 | I 62% | 0.21 | 0.23 | 0.46 | 0.30 |
| 115 | 5.43 | I 56% | −0.12 | 0.16 | 0.12 | 0.06 |
| 116 | 5.48 | I 58% | 0.19 | 0.11 | 0.24 | 0.18 |
| 117 | 5.66 | I 64% | −0.02 | −0.64 | −0.09 | −0.25 |

Over the whole mesh, with the branches numbered by frequency at each wave vector:

| Branch | Range (THz) | Mean γ | Its standard deviation | Heat capacity at 300 K (k) | Mostly |
| --- | --- | --- | --- | --- | --- |
| 1 | 0.14i to 0.39 | 4.00 | 1.28 | 0.963 | I 77% |
| 2 | 0.11 to 0.45 | 3.55 | 0.66 | 1.000 | I 76% |
| 3 | 0.15 to 0.49 | 3.42 | 0.62 | 1.000 | I 78% |
| 4 | 0.28 to 0.53 | 3.35 | 0.50 | 1.000 | I 78% |
| 5 | 0.32 to 0.57 | 3.21 | 0.46 | 0.999 | I 79% |
| 6 | 0.50 to 0.62 | 3.23 | 0.47 | 0.999 | I 80% |
| 7 | 0.54 to 0.66 | 3.20 | 0.38 | 0.999 | I 82% |
| 8 | 0.59 to 0.68 | 3.04 | 0.39 | 0.999 | I 84% |
| 9 | 0.61 to 0.72 | 3.03 | 0.40 | 0.999 | I 84% |
| 10 | 0.64 to 0.73 | 2.95 | 0.31 | 0.999 | I 86% |
| 11 | 0.69 to 0.76 | 2.83 | 0.31 | 0.999 | I 85% |
| 12 | 0.72 to 0.78 | 2.85 | 0.27 | 0.999 | I 84% |
| 13 | 0.73 to 0.81 | 2.80 | 0.29 | 0.999 | I 83% |
| 14 | 0.78 to 0.84 | 2.80 | 0.26 | 0.999 | I 85% |
| 15 | 0.80 to 0.86 | 2.77 | 0.32 | 0.999 | I 84% |
| 16 | 0.84 to 0.89 | 2.72 | 0.32 | 0.998 | I 84% |
| 17 | 0.87 to 0.91 | 2.59 | 0.32 | 0.998 | I 84% |
| 18 | 0.89 to 0.96 | 2.58 | 0.32 | 0.998 | I 84% |
| 19 | 0.90 to 0.97 | 2.44 | 0.32 | 0.998 | I 84% |
| 20 | 0.92 to 0.99 | 2.40 | 0.32 | 0.998 | I 84% |
| 21 | 0.96 to 1.02 | 2.41 | 0.40 | 0.998 | I 85% |
| 22 | 0.99 to 1.03 | 2.41 | 0.34 | 0.998 | I 84% |
| 23 | 1.00 to 1.06 | 2.48 | 0.28 | 0.998 | I 86% |
| 24 | 1.03 to 1.09 | 2.43 | 0.27 | 0.998 | I 85% |
| 25 | 1.05 to 1.11 | 2.40 | 0.32 | 0.998 | I 85% |
| 26 | 1.08 to 1.13 | 2.18 | 0.27 | 0.997 | I 84% |
| 27 | 1.11 to 1.17 | 2.10 | 0.28 | 0.997 | I 85% |
| 28 | 1.13 to 1.22 | 2.06 | 0.27 | 0.997 | I 84% |
| 29 | 1.16 to 1.23 | 2.11 | 0.35 | 0.997 | I 84% |
| 30 | 1.17 to 1.25 | 2.12 | 0.30 | 0.997 | I 85% |
| 31 | 1.21 to 1.28 | 2.19 | 0.34 | 0.997 | I 85% |
| 32 | 1.24 to 1.30 | 2.02 | 0.27 | 0.997 | I 86% |
| 33 | 1.26 to 1.32 | 1.95 | 0.29 | 0.996 | I 86% |
| 34 | 1.29 to 1.35 | 1.91 | 0.26 | 0.996 | I 86% |
| 35 | 1.33 to 1.37 | 1.79 | 0.26 | 0.996 | I 86% |
| 36 | 1.35 to 1.40 | 1.59 | 0.29 | 0.996 | I 86% |
| 37 | 1.38 to 1.42 | 1.71 | 0.32 | 0.996 | I 87% |
| 38 | 1.41 to 1.45 | 1.72 | 0.27 | 0.996 | I 87% |
| 39 | 1.43 to 1.48 | 1.79 | 0.23 | 0.996 | I 88% |
| 40 | 1.45 to 1.50 | 1.68 | 0.17 | 0.995 | I 89% |
| 41 | 1.48 to 1.54 | 1.65 | 0.18 | 0.995 | I 87% |
| 42 | 1.51 to 1.57 | 1.63 | 0.18 | 0.995 | I 85% |
| 43 | 1.54 to 1.59 | 1.62 | 0.23 | 0.995 | I 85% |
| 44 | 1.58 to 1.63 | 1.67 | 0.23 | 0.995 | I 86% |
| 45 | 1.60 to 1.66 | 1.60 | 0.20 | 0.994 | I 86% |
| 46 | 1.63 to 1.69 | 1.58 | 0.22 | 0.994 | I 87% |
| 47 | 1.66 to 1.73 | 1.45 | 0.29 | 0.994 | I 88% |
| 48 | 1.69 to 1.75 | 1.48 | 0.29 | 0.994 | I 86% |
| 49 | 1.72 to 1.78 | 1.35 | 0.21 | 0.994 | I 85% |
| 50 | 1.75 to 1.80 | 1.40 | 0.23 | 0.993 | I 85% |
| 51 | 1.79 to 1.83 | 1.40 | 0.29 | 0.993 | I 86% |
| 52 | 1.82 to 1.86 | 1.48 | 0.18 | 0.993 | I 88% |
| 53 | 1.84 to 1.88 | 1.51 | 0.17 | 0.993 | I 88% |
| 54 | 1.86 to 1.92 | 1.63 | 0.20 | 0.992 | I 85% |
| 55 | 1.89 to 1.97 | 1.56 | 0.17 | 0.992 | I 85% |
| 56 | 1.93 to 2.00 | 1.54 | 0.14 | 0.992 | I 86% |
| 57 | 1.97 to 2.02 | 1.50 | 0.17 | 0.992 | I 85% |
| 58 | 1.99 to 2.06 | 1.47 | 0.22 | 0.991 | I 83% |
| 59 | 2.05 to 2.13 | 1.24 | 0.22 | 0.991 | I 80% |
| 60 | 2.10 to 2.19 | 1.34 | 0.19 | 0.990 | I 77% |
| 61 | 2.12 to 2.22 | 1.31 | 0.20 | 0.990 | I 75% |
| 62 | 2.17 to 2.28 | 1.33 | 0.16 | 0.989 | I 76% |
| 63 | 2.23 to 2.32 | 1.35 | 0.16 | 0.989 | I 76% |
| 64 | 2.29 to 2.36 | 1.28 | 0.14 | 0.989 | I 76% |
| 65 | 2.32 to 2.39 | 1.27 | 0.16 | 0.988 | I 75% |
| 66 | 2.36 to 2.45 | 1.25 | 0.16 | 0.988 | I 76% |
| 67 | 2.42 to 2.47 | 1.19 | 0.21 | 0.987 | I 78% |
| 68 | 2.46 to 2.50 | 0.99 | 0.14 | 0.987 | I 78% |
| 69 | 2.50 to 2.54 | 1.05 | 0.14 | 0.987 | I 80% |
| 70 | 2.53 to 2.57 | 1.22 | 0.13 | 0.986 | I 83% |
| 71 | 2.57 to 2.61 | 1.05 | 0.14 | 0.986 | I 80% |
| 72 | 2.60 to 2.66 | 0.87 | 0.11 | 0.985 | I 78% |
| 73 | 2.63 to 2.69 | 0.78 | 0.09 | 0.985 | I 83% |
| 74 | 2.67 to 2.72 | 0.83 | 0.12 | 0.985 | I 85% |
| 75 | 2.70 to 2.75 | 0.83 | 0.15 | 0.984 | I 87% |
| 76 | 2.72 to 2.78 | 0.77 | 0.14 | 0.984 | I 89% |
| 77 | 2.75 to 2.79 | 0.81 | 0.09 | 0.984 | I 90% |
| 78 | 2.77 to 2.84 | 0.88 | 0.12 | 0.983 | I 92% |
| 79 | 2.79 to 2.85 | 0.83 | 0.12 | 0.983 | I 93% |
| 80 | 2.85 to 2.90 | 0.82 | 0.19 | 0.983 | I 93% |
| 81 | 2.88 to 2.93 | 0.91 | 0.13 | 0.982 | I 92% |
| 82 | 2.91 to 2.95 | 0.95 | 0.10 | 0.982 | I 92% |
| 83 | 2.94 to 2.99 | 0.95 | 0.08 | 0.982 | I 93% |
| 84 | 2.96 to 3.02 | 0.91 | 0.17 | 0.981 | I 94% |
| 85 | 3.00 to 3.06 | 0.91 | 0.16 | 0.981 | I 95% |
| 86 | 3.04 to 3.10 | 0.77 | 0.15 | 0.980 | I 95% |
| 87 | 3.11 to 3.20 | 0.40 | 0.13 | 0.979 | I 93% |
| 88 | 3.21 to 3.27 | 0.41 | 0.03 | 0.978 | I 82% |
| 89 | 3.35 to 3.43 | 0.01 | 0.04 | 0.976 | I 83% |
| 90 | 3.42 to 3.49 | 0.11 | 0.08 | 0.975 | I 90% |
| 91 | 3.49 to 3.54 | 0.21 | 0.09 | 0.974 | I 85% |
| 92 | 3.54 to 3.59 | 0.26 | 0.14 | 0.973 | I 90% |
| 93 | 3.58 to 3.65 | 0.29 | 0.21 | 0.973 | I 83% |
| 94 | 3.63 to 3.70 | 0.44 | 0.22 | 0.972 | I 90% |
| 95 | 3.68 to 3.75 | 0.35 | 0.15 | 0.971 | I 84% |
| 96 | 3.72 to 3.79 | 0.50 | 0.15 | 0.970 | I 87% |
| 97 | 3.77 to 3.82 | 0.71 | 0.21 | 0.970 | I 89% |
| 98 | 3.80 to 3.86 | 0.78 | 0.19 | 0.969 | I 87% |
| 99 | 3.84 to 3.92 | 0.42 | 0.30 | 0.969 | I 76% |
| 100 | 3.90 to 3.96 | 0.55 | 0.06 | 0.968 | I 93% |
| 101 | 4.15 to 4.23 | 0.06 | 0.06 | 0.963 | I 58% |
| 102 | 4.21 to 4.31 | 0.03 | 0.07 | 0.962 | I 62% |
| 103 | 4.29 to 4.41 | 0.10 | 0.07 | 0.961 | I 58% |
| 104 | 4.41 to 4.48 | −0.06 | 0.07 | 0.959 | I 56% |
| 105 | 4.48 to 4.55 | −0.09 | 0.08 | 0.958 | I 56% |
| 106 | 4.53 to 4.62 | −0.03 | 0.08 | 0.957 | I 53% |
| 107 | 4.58 to 4.74 | 0.17 | 0.07 | 0.954 | I 64% |
| 108 | 4.72 to 4.83 | 0.27 | 0.07 | 0.953 | I 68% |
| 109 | 4.84 to 4.92 | 0.33 | 0.05 | 0.951 | I 76% |
| 110 | 4.96 to 4.99 | 0.28 | 0.05 | 0.949 | I 89% |
| 111 | 4.99 to 5.07 | 0.43 | 0.06 | 0.948 | I 83% |
| 112 | 5.06 to 5.15 | 0.37 | 0.07 | 0.946 | I 84% |
| 113 | 5.18 to 5.29 | 0.40 | 0.02 | 0.944 | I 70% |
| 114 | 5.30 to 5.39 | 0.34 | 0.05 | 0.941 | I 62% |
| 115 | 5.41 to 5.48 | 0.18 | 0.06 | 0.939 | I 59% |
| 116 | 5.48 to 5.54 | 0.17 | 0.05 | 0.938 | I 56% |
| 117 | 5.65 to 5.68 | −0.20 | 0.02 | 0.934 | I 63% |

#### Expansion to first order

Warming at a fixed cell builds up a thermal pressure, positive in compression, whose slope with temperature is Σ c·γᵢ/V over the modes, where c is a mode's heat capacity. Letting the cell yield turns that into α = S·Σ c·γ/V. At 300 K, Cv = 2.9518 k per atom and V = 39.315 Å³ per atom, so Cv/V = 1.0366 MPa/K.

| Direction | γ, weighted by heat capacity | Thermal pressure's slope (MPa/K) | α (10⁻⁶/K) |
| --- | --- | --- | --- |
| xx | 1.625 | 1.685 | 47.37 |
| yy | 1.400 | 1.451 | 35.02 |
| zz | 1.252 | 1.298 | 28.65 |
| yz | −0.011 | −0.011 | 1.89 |
| xz | 0.073 | 0.075 | 54.24 |
| xy | 0.136 | 0.141 | 16.99 |

The first three add up to a volume coefficient of 111.0×10⁻⁶/K, and the shears are engineering strains. The tensor's principal values are 8.6, 34.0, 68.4×10⁻⁶/K. Zero-point motion alone swells the static cell by 0.40% in volume. The heat capacity at constant pressure adds T·V·α·C·α, which is 0.1489 k per atom at 300 K.

| T (K) | γ = αBV/Cv | α along a (10⁻⁶/K) | along b | along c | α volume | Volume over the static one (%) | Cp (J/(K mol of atoms)) |
| --- | --- | --- | --- | --- | --- | --- | --- |
| 30 | 2.079 | 31.20 | 19.68 | 13.22 | 73.43 | 0.508 | 11.166 |
| 40 | 1.886 | 36.22 | 23.07 | 16.79 | 85.12 | 0.588 | 14.290 |
| 50 | 1.760 | 39.37 | 25.18 | 19.13 | 92.45 | 0.677 | 16.664 |
| 75 | 1.593 | 43.38 | 27.90 | 22.27 | 101.76 | 0.922 | 20.350 |
| 100 | 1.520 | 45.11 | 29.09 | 23.70 | 105.76 | 1.182 | 22.261 |
| 125 | 1.482 | 45.98 | 29.70 | 24.45 | 107.80 | 1.449 | 23.356 |
| 150 | 1.461 | 46.49 | 30.05 | 24.88 | 108.96 | 1.720 | 24.050 |
| 200 | 1.439 | 47.00 | 30.42 | 25.33 | 110.16 | 2.268 | 24.886 |
| 250 | 1.429 | 47.25 | 30.60 | 25.55 | 110.73 | 2.820 | 25.401 |
| 300 | 1.423 | 47.38 | 30.70 | 25.67 | 111.04 | 3.375 | 25.780 |
| 350 | 1.419 | 47.47 | 30.75 | 25.75 | 111.23 | 3.931 | 26.094 |
| 400 | 1.417 | 47.52 | 30.79 | 25.79 | 111.36 | 4.487 | 26.372 |
| 450 | 1.415 | 47.56 | 30.82 | 25.83 | 111.44 | 5.044 | 26.629 |

Under 30 K the mesh is too coarse for the few modes that count. By 500 K the strain from warming has passed 1.7% in the mean or 3% in one direction, and a theory of first order gives no value.

#### The quasi-harmonic approximation over volume

At each of these volumes the cell's shape and the atoms were relaxed in the static potential, and the phonons were calculated again. Energies are in meV per atom, the static one being measured from the static minimum.

| Change (%) | Volume (Å³/atom) | Static energy | Static pressure (GPa) | Lowest mode (THz) | Mean (THz) | Phonons' free energy at 0 K | 300 K | 600 K | 900 K | In the fit |
| --- | --- | --- | --- | --- | --- | --- | --- | --- | --- | --- |
| −3.5 | 37.939 | 2.24 | 0.552 | 0.10i | 2.442 | 15.15 | −86.68 | −281.82 | −517.32 | yes |
| −2.0 | 38.528 | 0.70 | 0.293 | 0.12i | 2.408 | 14.94 | −88.30 | −285.03 | −522.12 | yes |
| −1.0 | 38.922 | 0.17 | 0.140 | 0.13i | 2.387 | 14.81 | −89.33 | −287.08 | −525.19 | yes |
| 0.0 | 39.315 | 0.00 | 0.000 | 0.14i | 2.365 | 14.67 | −90.47 | −289.34 | −528.59 | yes |
| 1.0 | 39.708 | 0.16 | −0.126 | 0.15i | 2.347 | 14.56 | −91.41 | −291.22 | −531.40 | yes |
| 2.0 | 40.101 | 0.61 | −0.240 | 0.16i | 2.329 | 14.45 | −92.42 | −293.23 | −534.41 | yes |
| 3.5 | 40.691 | 1.78 | −0.389 | 0.17i | 2.302 | 14.28 | −94.02 | −296.40 | −539.15 | yes |
| 5.0 | 41.280 | 3.44 | −0.513 | 0.17i | 2.276 | 14.12 | −95.59 | −299.53 | −543.85 | yes |
| 7.0 | 42.067 | 6.30 | −0.646 | 0.17i | 2.248 | 13.95 | −97.31 | −302.93 | −548.91 | yes |
| 9.5 | 43.050 | 10.66 | −0.769 | 0.18i | 2.222 | 13.78 | −99.21 | −306.70 | −554.53 | no |

Modes that are imaginary or under 0.1 THz are left out of the sums, and take their entropy with them. So the fit uses the longest run of volumes round the static one in which a real lowest mode keeps a third of its frequency, the share that is left out changes by under 0.05%, the cell relaxed, and the results lie on smooth curves.

The static energy is fitted by a third-order Birch–Murnaghan curve, which gives the calculated pressures within 0.01 GPa, and the phonons' free energy by a parabola, which misses it at 300 K by at most 0.123 meV per atom. Their sum F is least at the equilibrium volume. There B = V·∂²F/∂V², α = (∂s/∂V)/B with s the entropy, and Cp = Cv + T·V·B·α².

| T (K) | Volume (Å³/atom) | B (GPa) | α volume (10⁻⁶/K) | The same to first order | Cp (J/(K mol of atoms)) |
| --- | --- | --- | --- | --- | --- |
| 0 | 39.4630 | 13.0 | 0.0 | 0.0 | 0.000 |
| 50 | 39.5724 | 12.7 | 91.9 | 92.4 | 16.696 |
| 75 | 39.6694 | 12.4 | 103.0 | 101.8 | 20.365 |
| 100 | 39.7746 | 12.1 | 108.9 | 105.8 | 22.264 |
| 125 | 39.8861 | 11.8 | 113.1 | 107.8 | 23.352 |
| 150 | 40.0007 | 11.6 | 116.5 | 109.0 | 24.044 |
| 200 | 40.2401 | 11.0 | 122.5 | 110.2 | 24.891 |
| 250 | 40.4940 | 10.4 | 128.4 | 110.7 | 25.437 |
| 300 | 40.7602 | 9.9 | 134.6 | 111.0 | 25.868 |
| 350 | 41.0430 | 9.3 | 141.4 | 111.2 | 26.257 |
| 400 | 41.3412 | 8.7 | 148.8 | 111.4 | 26.638 |
| 450 | 41.6591 | 8.1 | 157.2 | 111.4 | 27.030 |
| 500 | 41.9976 | 7.5 | 166.9 | none | 27.447 |

By 600 K the least free energy has left the volumes in the fit, and no value is given.

#### Error bars

The first-order calculation was repeated with a supercell of 429 atoms, a mesh of 6×6×4 and strains of ±1.0%. Its lowest mode is 0.08 THz. At 300 K the two runs give the following.

| Run | α along a (10⁻⁶/K) | along b | along c | α volume | γ = αBV/Cv | Static B (GPa) | Cp (J/(K mol of atoms)) | Entropy (J/(K mol of atoms)) |
| --- | --- | --- | --- | --- | --- | --- | --- | --- |
| Main | 47.38 | 30.70 | 25.67 | 111.04 | 1.42 | 13.28 | 25.78 | 54.43 |
| Repeated | 41.71 | 36.97 | 21.77 | 109.33 | 1.40 | 13.30 | 25.74 | 54.46 |

The fit over volume was repeated without an outer volume.

| Fit | B (GPa) | α volume (10⁻⁶/K) |
| --- | --- | --- |
| All volumes | 9.86 | 134.61 |
| Without the smallest | 9.96 | 132.97 |
| Without the largest | 9.29 | 148.84 |

| Value | Source | Arithmetic | Change |
| --- | --- | --- | --- |
| Volume expansion, first order (10⁻⁶/K) | supercell, mesh and strain | 109.33 − 111.04 | −1.71 |
| Volume expansion, first order (10⁻⁶/K) | the two theories | 134.61 − 111.04 | 23.57 |
| Volume expansion, quasi-harmonic over volume (10⁻⁶/K) | the two theories | 111.04 − 134.61 | −23.57 |
| Volume expansion, quasi-harmonic over volume (10⁻⁶/K) | the fit's range | 148.84 − 134.61 | 14.23 |
| Grüneisen parameter, αBV/Cv | supercell, mesh and strain | 1.40 − 1.42 | −0.02 |
| Grüneisen parameter, αBV/Cv | the two theories | 23.57 × 0.0128, which is BV/Cv in 10⁶ K | 0.30 |
| Cp (J/(K mol of atoms)) | supercell, mesh and strain | 25.74 − 25.78 | −0.04 |
| Cp (J/(K mol of atoms)) | the expansion's bar | 2 × 23.63/111.04 × 1.24, which is Cp − Cv | 0.53 |
| Vibrational entropy (J/(K mol of atoms)) | supercell, mesh and strain | 54.46 − 54.43 | 0.03 |
| Static bulk modulus (GPa) | supercell, mesh and strain | 13.30 − 13.28 | 0.02 |
| Bulk modulus, quasi-harmonic over volume (GPa) | the fit's range | 9.29 − 9.86 | −0.57 |

A value's bar is the root of the sum of the squares of its changes, and at least one in the last place that is printed.

### The polymorph's values

| At 300 K | Value | Error bar | The bar covers | Spread among orderings |
| --- | --- | --- | --- | --- |
| Volume expansion, first order (10⁻⁶/K) | 111.7 | ±9.3 | supercell, mesh and strain; the two theories | 0.2 |
| Volume expansion, quasi-harmonic over volume (10⁻⁶/K) | 120.7 | ±14.1 | the two theories; the fit's range | 4.1 |
| Grüneisen parameter, αBV/Cv | 1.42 | ±0.12 | supercell, mesh and strain; the two theories | 0.00 |
| Cp (J/(K mol of atoms)) | 25.77 | ±0.21 | supercell, mesh and strain; the expansion's bar | 0.00 |
| Vibrational entropy (J/(K mol of atoms)) | 54.37 | ±0.02 | supercell, mesh and strain | 0.02 |
| Static bulk modulus (GPa) | 13.1 | ±0.1 | supercell, mesh and strain | 0.0 |
| Bulk modulus, quasi-harmonic over volume (GPa) | 10.4 | ±0.5 | the fit's range | 0.2 |
| Cp (J/(g K)) | 0.187 | ±0.002 | supercell, mesh and strain; the expansion's bar | 0.000 |
| Debye temperature of the hot limit, from the mean square frequency (K) | 171 | not calculated | nothing | 0 |

The linear expansion of ordering F3-1 at 300 K, to first order and in 10⁻⁶/K, is:

| Run | Along a | Along b | Along c | Least principal value | Middle | Greatest |
| --- | --- | --- | --- | --- | --- | --- |
| Main | 42.1 | 34.4 | 25.5 | 6.1 | 39.9 | 65.8 |
| Repeated with other settings | 39.6 | 37.2 | 23.7 | 7.7 | 43.5 | 58.0 |

As a test, six supercells were drawn from the harmonic phonons' own distribution of displacements, with zero-point motion. This is the rms force that the harmonic constants miss in them, as a share of the whole, at the first of 100, 300 and 600 K where it passes 40%. The test's supercell is smaller than the phonons', and has harmonic constants of its own. A large share need not shift an element's mean frequency much.

| T (K) | All atoms of ordering F3-1 | Sb | I | W | Bi |
| --- | --- | --- | --- | --- | --- |
| 300 | 44% | 30% | 43% | 47% | 40% |

| T (K) | All atoms of ordering F3-3 | Sb | I | W | Bi |
| --- | --- | --- | --- | --- | --- |
| 300 | 38% | 39% | 37% | 41% | 35% |
| 600 | 53% | 53% | 52% | 55% | 57% |

Each error bar is the weighted mean of the orderings' own. No bar covers anharmonicity beyond the quasi-harmonic level or the functional's error. With the force constants interpolated between the supercell's own wave vectors, ordering F3-1 has imaginary modes down to 0.17i THz, which are left out of any sum that meets them. At q = (0, 0, 1/2) in the conventional cell's reciprocal axes, interpolation gives 0.17i THz, and a supercell that holds that wave vector gives 0.21 THz. So that mode is an artefact of the interpolation. With the force constants interpolated between the supercell's own wave vectors, ordering F3-3 has imaginary modes down to 0.17i THz, which are left out of any sum that meets them. At q = (0, 0, 1/2) in the conventional cell's reciprocal axes, interpolation gives 0.17i THz, and a supercell that holds that wave vector gives 0.20 THz. So that mode is an artefact of the interpolation. In ordering F3-1 44% of the rms force at 300 K isn't harmonic, so its values at that temperature and above are rough. In ordering F3-3 53% of the rms force at 600 K isn't harmonic, so its values at that temperature and above are rough. For W in ordering F3-3 41% of the rms force isn't harmonic at 300 K, so that element's motion is rough from there. No separate long-range electric term is added to the phonons, so the splitting of longitudinal from transverse optical modes is missing at Γ and rough near it. Values above room temperature assume that the phase survives.

The route over volume fits a parabola to the phonons' free energy and entropy. On the same volumes, other polynomials give:

| T (K) | Fit | Volume expansion (10⁻⁶/K) | Bulk modulus (GPa) |
| --- | --- | --- | --- |
| 300 | Parabola, as above | 120.7 | 10.4 |
| 300 | Cubic | 114.2 | 11.2 |
| 300 | Quartic | 114.5 | 11.2 |
| 400 | Parabola, as above | 126.5 | 9.6 |
| 400 | Cubic | 104.0 | 11.6 |
| 400 | Quartic | 102.4 | 11.7 |

So these quasi-harmonic values hang on the fit's order, which no bar covers. The higher orders also follow the noise more, so they don't replace the parabola's.

## Thermal conductivity of the lattice of polymorph F3

The phonons here are calculated in the learned interatomic potential that was used for the structure search.

Phonons carry heat in two ways. Each mode travels as a particle until it is scattered, which gives κ = Σ c·v·v·τ/V from its heat capacity c, group velocity v and lifetime τ. Where branches lie closer together than their widths, heat also passes between them like a wave. That second part, the coherence, comes from the terms of the Green–Kubo formula that join two different branches at one wave vector, each weighted by a Lorentzian of their difference in frequency with the sum of their widths. It is negligible in simple crystals, but its share grows with temperature, and it can dominate in large or soft cells. Both need the modes' widths, and so the cubic part of the energy.

Polymorph F3 is an ensemble of orderings. The values are for ordering F3-1 (P1, 39 atoms) and ordering F3-3 (P1, 39 atoms), which stand for 90% and 8% of its weight at 300 K, each for itself and for any uncalculated orderings that are assigned to it. Its values are their averages with those weights, scaled to add up to one, at every temperature, and a spread is their weighted standard deviation. Each is a periodic ordering, so disorder within a crystal isn't included.

### Ordering F3-1

The structure (39 atoms in the primitive cell) is at rest in the potential, and its harmonic constants come from a supercell of 1092 atoms.

#### How anharmonic it is

Six supercells were drawn at each temperature from the harmonic phonons' own distribution of displacements, with zero-point motion and without modes under 0.3 THz. The measure is the rms of the force that the harmonic constants miss, over the rms of the whole force. The test's supercell is smaller than the phonons', and has harmonic constants of its own. Perturbation theory is taken here to be rough where that passes 0.4.

| T (K) | All atoms | Sb | I | W | Bi |
| --- | --- | --- | --- | --- | --- |
| 100 | 0.214 | 0.159 | 0.214 | 0.230 | 0.199 |
| 300 | 0.435 | 0.299 | 0.434 | 0.467 | 0.405 |
| 600 | 0.494 | 0.501 | 0.496 | 0.498 | 0.464 |

#### Third-order force constants

Each atom of the primitive cell was moved by ±0.03 Å along each axis, together with each atom within 6.68 Å of it, in a supercell of 117 atoms. That took 42,732 supercells. From the force F on a third atom, Φ = −[F(+,+) − F(+,−) − F(−,+) + F(−,−)]/(4h²), where h is the step. The constants were kept for the 17,385 ordered sets of three atoms, the first in the primitive cell, that all lie within that range of one another. They should not depend on the order of the three, and averaging over the orders changed them by 3.80%. They should also sum to zero over any one atom, since moving the whole crystal costs nothing. The cut-off breaks that rule slightly, and restoring it changed them by 3.54%.

#### Widths

A mode decays into two others, or merges with one, at a rate given by the golden rule, and its width is that rate over 2π. The sum runs over a mesh of 144 wave vectors, of which 76 are distinct, with tetrahedra for the conservation of energy. Natural isotopes add a width that doesn't depend on temperature. Widths here are full widths in THz, and a lifetime is τ = 1/(2π × width). These are the optical modes at Γ. The rule fails for a mode that is wider than its frequency, and overstates the isotopes' width in a flat branch. No separate long-range electric term is added to the phonons, so the splitting of longitudinal from transverse optical modes is missing at Γ and rough near it.

| Mode | THz | Width at 100 K | 300 K | 600 K | From isotopes | Lifetime at 300 K (ps) |
| --- | --- | --- | --- | --- | --- | --- |
| 4 | 0.32 | 0.0159 | 0.0486 | 0.0975 | 0.0000 | 3.27 |
| 5 | 0.35 | 0.0148 | 0.0454 | 0.0911 | 0.0000 | 3.50 |
| 6 | 0.51 | 0.0311 | 0.0956 | 0.1917 | 0.0000 | 1.66 |
| 7 | 0.58 | 0.0292 | 0.0902 | 0.1808 | 0.0000 | 1.77 |
| 8 | 0.60 | 0.0270 | 0.0830 | 0.1664 | 0.0000 | 1.92 |
| 9 | 0.67 | 0.0301 | 0.0924 | 0.1852 | 0.0000 | 1.72 |
| 10 | 0.68 | 0.0323 | 0.1000 | 0.2006 | 0.0000 | 1.59 |
| 11 | 0.72 | 0.0267 | 0.0821 | 0.1647 | 0.0000 | 1.94 |
| 12 | 0.75 | 0.0282 | 0.0866 | 0.1737 | 0.0000 | 1.84 |
| 13 | 0.79 | 0.0233 | 0.0719 | 0.1442 | 0.0000 | 2.21 |
| 14 | 0.82 | 0.0253 | 0.0781 | 0.1565 | 0.0000 | 2.04 |
| 15 | 0.84 | 0.0223 | 0.0685 | 0.1374 | 0.0000 | 2.32 |
| 16 | 0.87 | 0.0283 | 0.0875 | 0.1755 | 0.0000 | 1.82 |
| 17 | 0.91 | 0.0338 | 0.1039 | 0.2084 | 0.0000 | 1.53 |
| 18 | 0.95 | 0.0339 | 0.1049 | 0.2104 | 0.0000 | 1.52 |
| 19 | 0.97 | 0.0292 | 0.0907 | 0.1820 | 0.0000 | 1.75 |
| 20 | 0.98 | 0.0293 | 0.0901 | 0.1806 | 0.0000 | 1.77 |
| 21 | 1.00 | 0.0357 | 0.1095 | 0.2195 | 0.0000 | 1.45 |
| 22 | 1.02 | 0.0308 | 0.0948 | 0.1901 | 0.0000 | 1.68 |
| 23 | 1.05 | 0.0344 | 0.1050 | 0.2103 | 0.0000 | 1.52 |
| 24 | 1.08 | 0.0458 | 0.1409 | 0.2826 | 0.0000 | 1.13 |
| 25 | 1.08 | 0.0357 | 0.1105 | 0.2218 | 0.0000 | 1.44 |
| 26 | 1.13 | 0.0436 | 0.1365 | 0.2742 | 0.0000 | 1.17 |
| 27 | 1.16 | 0.0398 | 0.1219 | 0.2444 | 0.0000 | 1.31 |
| 28 | 1.20 | 0.0383 | 0.1179 | 0.2365 | 0.0000 | 1.35 |
| 29 | 1.22 | 0.0423 | 0.1301 | 0.2608 | 0.0000 | 1.22 |
| 30 | 1.24 | 0.0399 | 0.1227 | 0.2460 | 0.0000 | 1.30 |
| 31 | 1.27 | 0.0354 | 0.1085 | 0.2176 | 0.0000 | 1.47 |
| 32 | 1.28 | 0.0412 | 0.1264 | 0.2534 | 0.0000 | 1.26 |
| 33 | 1.32 | 0.0479 | 0.1474 | 0.2957 | 0.0000 | 1.08 |
| 34 | 1.33 | 0.0516 | 0.1585 | 0.3178 | 0.0000 | 1.00 |
| 35 | 1.35 | 0.0393 | 0.1210 | 0.2427 | 0.0000 | 1.31 |
| 36 | 1.36 | 0.0494 | 0.1524 | 0.3058 | 0.0000 | 1.04 |
| 37 | 1.38 | 0.0448 | 0.1383 | 0.2773 | 0.0000 | 1.15 |
| 38 | 1.41 | 0.0489 | 0.1498 | 0.3002 | 0.0000 | 1.06 |
| 39 | 1.45 | 0.0405 | 0.1240 | 0.2484 | 0.0000 | 1.28 |
| 40 | 1.46 | 0.0440 | 0.1351 | 0.2708 | 0.0000 | 1.18 |
| 41 | 1.48 | 0.0423 | 0.1299 | 0.2604 | 0.0000 | 1.23 |
| 42 | 1.54 | 0.0470 | 0.1440 | 0.2885 | 0.0000 | 1.11 |
| 43 | 1.55 | 0.0371 | 0.1147 | 0.2302 | 0.0000 | 1.39 |
| 44 | 1.59 | 0.0547 | 0.1689 | 0.3388 | 0.0000 | 0.942 |
| 45 | 1.61 | 0.0541 | 0.1652 | 0.3311 | 0.0000 | 0.963 |
| 46 | 1.65 | 0.0505 | 0.1562 | 0.3134 | 0.0000 | 1.02 |
| 47 | 1.68 | 0.0502 | 0.1542 | 0.3091 | 0.0000 | 1.03 |
| 48 | 1.73 | 0.0486 | 0.1498 | 0.3004 | 0.0000 | 1.06 |
| 49 | 1.76 | 0.0482 | 0.1482 | 0.2972 | 0.0000 | 1.07 |
| 50 | 1.80 | 0.0697 | 0.2169 | 0.4356 | 0.0000 | 0.734 |
| 51 | 1.81 | 0.0458 | 0.1399 | 0.2803 | 0.0000 | 1.14 |
| 52 | 1.87 | 0.0598 | 0.1847 | 0.3705 | 0.0000 | 0.862 |
| 53 | 1.88 | 0.0585 | 0.1813 | 0.3639 | 0.0000 | 0.878 |
| 54 | 1.90 | 0.0701 | 0.2170 | 0.4354 | 0.0000 | 0.733 |
| 55 | 1.95 | 0.0644 | 0.1979 | 0.3968 | 0.0000 | 0.804 |
| 56 | 1.96 | 0.0611 | 0.1882 | 0.3775 | 0.0000 | 0.845 |
| 57 | 2.00 | 0.0786 | 0.2411 | 0.4833 | 0.0000 | 0.660 |
| 58 | 2.01 | 0.0772 | 0.2393 | 0.4802 | 0.0000 | 0.665 |
| 59 | 2.08 | 0.0599 | 0.1838 | 0.3685 | 0.0000 | 0.866 |
| 60 | 2.10 | 0.0590 | 0.1820 | 0.3650 | 0.0000 | 0.874 |
| 61 | 2.12 | 0.0631 | 0.1934 | 0.3878 | 0.0000 | 0.823 |
| 62 | 2.15 | 0.0676 | 0.2063 | 0.4133 | 0.0000 | 0.771 |
| 63 | 2.24 | 0.0762 | 0.2336 | 0.4682 | 0.0001 | 0.681 |
| 64 | 2.29 | 0.0759 | 0.2332 | 0.4675 | 0.0001 | 0.682 |
| 65 | 2.32 | 0.0765 | 0.2328 | 0.4664 | 0.0001 | 0.683 |
| 66 | 2.40 | 0.0642 | 0.1962 | 0.3931 | 0.0002 | 0.810 |
| 67 | 2.43 | 0.0531 | 0.1604 | 0.3211 | 0.0000 | 0.992 |
| 68 | 2.49 | 0.0606 | 0.1860 | 0.3728 | 0.0003 | 0.854 |
| 69 | 2.53 | 0.0478 | 0.1448 | 0.2900 | 0.0000 | 1.10 |
| 70 | 2.58 | 0.0532 | 0.1613 | 0.3230 | 0.0000 | 0.986 |
| 71 | 2.58 | 0.0469 | 0.1421 | 0.2846 | 0.0000 | 1.12 |
| 72 | 2.66 | 0.0595 | 0.1800 | 0.3603 | 0.0001 | 0.884 |
| 73 | 2.67 | 0.0527 | 0.1591 | 0.3185 | 0.0001 | 0.999 |
| 74 | 2.71 | 0.0623 | 0.1881 | 0.3765 | 0.0000 | 0.846 |
| 75 | 2.75 | 0.0650 | 0.1952 | 0.3905 | 0.0001 | 0.815 |
| 76 | 2.76 | 0.0571 | 0.1722 | 0.3447 | 0.0001 | 0.924 |
| 77 | 2.79 | 0.0734 | 0.2202 | 0.4404 | 0.0000 | 0.723 |
| 78 | 2.80 | 0.0501 | 0.1496 | 0.2992 | 0.0000 | 1.06 |
| 79 | 2.81 | 0.0662 | 0.1959 | 0.3914 | 0.0000 | 0.812 |
| 80 | 2.83 | 0.0636 | 0.1888 | 0.3774 | 0.0000 | 0.843 |
| 81 | 2.86 | 0.0569 | 0.1706 | 0.3412 | 0.0000 | 0.933 |
| 82 | 2.92 | 0.0792 | 0.2359 | 0.4715 | 0.0000 | 0.675 |
| 83 | 2.93 | 0.1121 | 0.3378 | 0.6759 | 0.0000 | 0.471 |
| 84 | 2.97 | 0.0833 | 0.2472 | 0.4940 | 0.0000 | 0.644 |
| 85 | 3.02 | 0.0866 | 0.2575 | 0.5147 | 0.0000 | 0.618 |
| 86 | 3.05 | 0.1300 | 0.3899 | 0.7800 | 0.0000 | 0.408 |
| 87 | 3.19 | 0.1042 | 0.3071 | 0.6132 | 0.0000 | 0.518 |
| 88 | 3.21 | 0.1308 | 0.3876 | 0.7742 | 0.0000 | 0.411 |
| 89 | 3.29 | 0.0605 | 0.1767 | 0.3525 | 0.0000 | 0.901 |
| 90 | 3.45 | 0.1000 | 0.2948 | 0.5888 | 0.0000 | 0.540 |
| 91 | 3.48 | 0.1043 | 0.3100 | 0.6196 | 0.0000 | 0.513 |
| 92 | 3.54 | 0.1348 | 0.4047 | 0.8096 | 0.0000 | 0.393 |
| 93 | 3.60 | 0.1452 | 0.4276 | 0.8538 | 0.0000 | 0.372 |
| 94 | 3.62 | 0.1051 | 0.3152 | 0.6305 | 0.0000 | 0.505 |
| 95 | 3.68 | 0.1121 | 0.3324 | 0.6641 | 0.0000 | 0.479 |
| 96 | 3.75 | 0.1432 | 0.4230 | 0.8448 | 0.0000 | 0.376 |
| 97 | 3.79 | 0.1321 | 0.3894 | 0.7776 | 0.0000 | 0.409 |
| 98 | 3.84 | 0.1020 | 0.2997 | 0.5982 | 0.0000 | 0.531 |
| 99 | 3.86 | 0.1832 | 0.5337 | 1.0644 | 0.0000 | 0.298 |
| 100 | 3.89 | 0.1370 | 0.4055 | 0.8102 | 0.0000 | 0.392 |
| 101 | 4.05 | 0.0415 | 0.1202 | 0.2396 | 0.0000 | 1.32 |
| 102 | 4.15 | 0.0340 | 0.0992 | 0.1980 | 0.0001 | 1.60 |
| 103 | 4.18 | 0.0991 | 0.2900 | 0.5787 | 0.0000 | 0.549 |
| 104 | 4.47 | 0.0893 | 0.2584 | 0.5151 | 0.0000 | 0.616 |
| 105 | 4.54 | 0.0763 | 0.2161 | 0.4297 | 0.0000 | 0.737 |
| 106 | 4.62 | 0.0384 | 0.1097 | 0.2183 | 0.0029 | 1.41 |
| 107 | 4.77 | 0.0588 | 0.1677 | 0.3338 | 0.0003 | 0.947 |
| 108 | 4.85 | 0.0770 | 0.2197 | 0.4371 | 0.0004 | 0.723 |
| 109 | 4.97 | 0.0652 | 0.1841 | 0.3660 | 0.0003 | 0.863 |
| 110 | 5.00 | 0.0432 | 0.1214 | 0.2412 | 0.0002 | 1.31 |
| 111 | 5.13 | 0.0413 | 0.1149 | 0.2280 | 0.0000 | 1.39 |
| 112 | 5.16 | 0.0682 | 0.1894 | 0.3759 | 0.0017 | 0.833 |
| 113 | 5.29 | 0.0610 | 0.1685 | 0.3342 | 0.0014 | 0.936 |
| 114 | 5.37 | 0.0431 | 0.1194 | 0.2368 | 0.0011 | 1.32 |
| 115 | 5.41 | 0.0757 | 0.2088 | 0.4141 | 0.0008 | 0.759 |
| 116 | 5.50 | 0.0486 | 0.1338 | 0.2651 | 0.0043 | 1.15 |
| 117 | 5.67 | 0.0452 | 0.1238 | 0.2452 | 0.0165 | 1.13 |

Over the whole mesh at 300 K, with the branches numbered by frequency and the means weighted by heat capacity:

| Branch | Mean THz | Heat capacity (kJ/(m³ K)) | Mean speed (km/s) | Mean width (THz) | Particle conductivity (mW/(m K)) |
| --- | --- | --- | --- | --- | --- |
| 1 | 0.30 | 8.7 | 0.641 | 0.0518 | 9.5 |
| 2 | 0.36 | 8.9 | 0.580 | 0.0447 | 7.7 |
| 3 | 0.41 | 8.9 | 0.477 | 0.0547 | 4.4 |
| 4 | 0.47 | 9.0 | 0.395 | 0.0580 | 2.9 |
| 5 | 0.52 | 9.0 | 0.398 | 0.0614 | 3.3 |
| 6 | 0.57 | 9.0 | 0.270 | 0.0697 | 0.7 |
| 7 | 0.61 | 9.0 | 0.267 | 0.0722 | 0.6 |
| 8 | 0.64 | 9.0 | 0.209 | 0.0760 | 0.4 |
| 9 | 0.67 | 9.0 | 0.207 | 0.0778 | 0.4 |
| 10 | 0.69 | 9.0 | 0.192 | 0.0780 | 0.3 |
| 11 | 0.72 | 9.0 | 0.188 | 0.0792 | 0.3 |
| 12 | 0.75 | 9.0 | 0.172 | 0.0788 | 0.2 |
| 13 | 0.78 | 9.0 | 0.165 | 0.0800 | 0.2 |
| 14 | 0.81 | 9.0 | 0.158 | 0.0790 | 0.2 |
| 15 | 0.84 | 9.0 | 0.169 | 0.0797 | 0.2 |
| 16 | 0.86 | 9.0 | 0.157 | 0.0856 | 0.2 |
| 17 | 0.89 | 9.0 | 0.160 | 0.0896 | 0.2 |
| 18 | 0.92 | 9.0 | 0.155 | 0.0925 | 0.2 |
| 19 | 0.94 | 9.0 | 0.160 | 0.0938 | 0.2 |
| 20 | 0.96 | 9.0 | 0.153 | 0.0951 | 0.1 |
| 21 | 0.99 | 9.0 | 0.144 | 0.1031 | 0.1 |
| 22 | 1.01 | 9.0 | 0.148 | 0.1060 | 0.1 |
| 23 | 1.03 | 9.0 | 0.137 | 0.1087 | 0.1 |
| 24 | 1.06 | 9.0 | 0.164 | 0.1089 | 0.2 |
| 25 | 1.08 | 9.0 | 0.146 | 0.1096 | 0.1 |
| 26 | 1.11 | 9.0 | 0.159 | 0.1091 | 0.1 |
| 27 | 1.14 | 9.0 | 0.175 | 0.1156 | 0.2 |
| 28 | 1.17 | 9.0 | 0.191 | 0.1168 | 0.2 |
| 29 | 1.19 | 9.0 | 0.163 | 0.1213 | 0.1 |
| 30 | 1.22 | 9.0 | 0.173 | 0.1236 | 0.2 |
| 31 | 1.24 | 9.0 | 0.159 | 0.1241 | 0.1 |
| 32 | 1.27 | 9.0 | 0.169 | 0.1278 | 0.1 |
| 33 | 1.29 | 9.0 | 0.163 | 0.1294 | 0.1 |
| 34 | 1.32 | 9.0 | 0.131 | 0.1298 | 0.1 |
| 35 | 1.34 | 9.0 | 0.134 | 0.1339 | 0.1 |
| 36 | 1.36 | 9.0 | 0.172 | 0.1413 | 0.1 |
| 37 | 1.39 | 9.0 | 0.145 | 0.1387 | 0.1 |
| 38 | 1.42 | 9.0 | 0.145 | 0.1345 | 0.1 |
| 39 | 1.45 | 9.0 | 0.129 | 0.1406 | 0.1 |
| 40 | 1.48 | 9.0 | 0.135 | 0.1437 | 0.1 |
| 41 | 1.50 | 9.0 | 0.138 | 0.1431 | 0.1 |
| 42 | 1.53 | 9.0 | 0.136 | 0.1504 | 0.1 |
| 43 | 1.57 | 9.0 | 0.133 | 0.1452 | 0.1 |
| 44 | 1.60 | 8.9 | 0.142 | 0.1590 | 0.1 |
| 45 | 1.63 | 8.9 | 0.182 | 0.1683 | 0.1 |
| 46 | 1.67 | 8.9 | 0.185 | 0.1688 | 0.1 |
| 47 | 1.70 | 8.9 | 0.128 | 0.1704 | 0.1 |
| 48 | 1.74 | 8.9 | 0.140 | 0.1655 | 0.1 |
| 49 | 1.77 | 8.9 | 0.134 | 0.1547 | 0.1 |
| 50 | 1.80 | 8.9 | 0.117 | 0.1726 | 0.0 |
| 51 | 1.82 | 8.9 | 0.136 | 0.1762 | 0.1 |
| 52 | 1.85 | 8.9 | 0.129 | 0.1857 | 0.1 |
| 53 | 1.88 | 8.9 | 0.135 | 0.1827 | 0.1 |
| 54 | 1.91 | 8.9 | 0.143 | 0.1926 | 0.1 |
| 55 | 1.94 | 8.9 | 0.128 | 0.1874 | 0.1 |
| 56 | 1.97 | 8.9 | 0.134 | 0.1903 | 0.1 |
| 57 | 2.01 | 8.9 | 0.164 | 0.2026 | 0.1 |
| 58 | 2.04 | 8.9 | 0.159 | 0.2110 | 0.1 |
| 59 | 2.09 | 8.9 | 0.176 | 0.2022 | 0.1 |
| 60 | 2.14 | 8.9 | 0.258 | 0.2030 | 0.2 |
| 61 | 2.18 | 8.9 | 0.221 | 0.2104 | 0.2 |
| 62 | 2.23 | 8.9 | 0.205 | 0.2233 | 0.1 |
| 63 | 2.27 | 8.9 | 0.193 | 0.2161 | 0.1 |
| 64 | 2.31 | 8.9 | 0.168 | 0.2176 | 0.1 |
| 65 | 2.36 | 8.9 | 0.171 | 0.2118 | 0.1 |
| 66 | 2.40 | 8.9 | 0.205 | 0.1986 | 0.1 |
| 67 | 2.45 | 8.9 | 0.153 | 0.1794 | 0.1 |
| 68 | 2.49 | 8.9 | 0.136 | 0.1738 | 0.1 |
| 69 | 2.52 | 8.9 | 0.144 | 0.1679 | 0.1 |
| 70 | 2.56 | 8.9 | 0.132 | 0.1740 | 0.1 |
| 71 | 2.59 | 8.9 | 0.111 | 0.1626 | 0.0 |
| 72 | 2.63 | 8.9 | 0.124 | 0.1612 | 0.1 |
| 73 | 2.66 | 8.9 | 0.113 | 0.1627 | 0.0 |
| 74 | 2.69 | 8.9 | 0.104 | 0.1764 | 0.0 |
| 75 | 2.72 | 8.9 | 0.130 | 0.1760 | 0.1 |
| 76 | 2.74 | 8.9 | 0.111 | 0.1684 | 0.0 |
| 77 | 2.76 | 8.9 | 0.103 | 0.1876 | 0.0 |
| 78 | 2.79 | 8.9 | 0.109 | 0.2100 | 0.0 |
| 79 | 2.83 | 8.8 | 0.132 | 0.2070 | 0.1 |
| 80 | 2.86 | 8.8 | 0.109 | 0.2070 | 0.0 |
| 81 | 2.90 | 8.8 | 0.105 | 0.2279 | 0.0 |
| 82 | 2.93 | 8.8 | 0.095 | 0.2498 | 0.0 |
| 83 | 2.96 | 8.8 | 0.099 | 0.2588 | 0.0 |
| 84 | 2.98 | 8.8 | 0.044 | 0.2739 | 0.0 |
| 85 | 3.05 | 8.8 | 0.131 | 0.2896 | 0.0 |
| 86 | 3.08 | 8.8 | 0.117 | 0.3548 | 0.0 |
| 87 | 3.17 | 8.8 | 0.142 | 0.2709 | 0.0 |
| 88 | 3.23 | 8.8 | 0.110 | 0.4131 | 0.0 |
| 89 | 3.32 | 8.8 | 0.135 | 0.1975 | 0.1 |
| 90 | 3.43 | 8.8 | 0.095 | 0.2596 | 0.0 |
| 91 | 3.47 | 8.8 | 0.083 | 0.3950 | 0.0 |
| 92 | 3.55 | 8.8 | 0.110 | 0.4137 | 0.0 |
| 93 | 3.61 | 8.8 | 0.085 | 0.4079 | 0.0 |
| 94 | 3.66 | 8.7 | 0.112 | 0.4031 | 0.0 |
| 95 | 3.71 | 8.7 | 0.143 | 0.2941 | 0.0 |
| 96 | 3.75 | 8.7 | 0.100 | 0.3664 | 0.0 |
| 97 | 3.81 | 8.7 | 0.072 | 0.3834 | 0.0 |
| 98 | 3.84 | 8.7 | 0.109 | 0.3859 | 0.0 |
| 99 | 3.87 | 8.7 | 0.104 | 0.4159 | 0.0 |
| 100 | 3.93 | 8.7 | 0.100 | 0.3431 | 0.0 |
| 101 | 4.05 | 8.7 | 0.075 | 0.1335 | 0.0 |
| 102 | 4.17 | 8.7 | 0.106 | 0.0877 | 0.1 |
| 103 | 4.32 | 8.6 | 0.557 | 0.3400 | 0.6 |
| 104 | 4.51 | 8.6 | 0.132 | 0.2121 | 0.0 |
| 105 | 4.60 | 8.6 | 0.235 | 0.1865 | 0.2 |
| 106 | 4.68 | 8.6 | 0.257 | 0.2240 | 0.2 |
| 107 | 4.77 | 8.6 | 0.336 | 0.2249 | 0.3 |
| 108 | 4.87 | 8.6 | 0.172 | 0.2028 | 0.1 |
| 109 | 4.97 | 8.5 | 0.078 | 0.1737 | 0.0 |
| 110 | 5.02 | 8.5 | 0.141 | 0.1527 | 0.1 |
| 111 | 5.09 | 8.5 | 0.159 | 0.1340 | 0.1 |
| 112 | 5.17 | 8.5 | 0.212 | 0.1613 | 0.2 |
| 113 | 5.29 | 8.5 | 0.235 | 0.1737 | 0.2 |
| 114 | 5.40 | 8.5 | 0.124 | 0.1328 | 0.1 |
| 115 | 5.45 | 8.4 | 0.163 | 0.1613 | 0.1 |
| 116 | 5.50 | 8.4 | 0.111 | 0.1610 | 0.0 |
| 117 | 5.67 | 8.4 | 0.056 | 0.1343 | 0.0 |

The heat capacity comes to 1.04 MJ/(m³ K), and the last column to 0.0403 W/(m K). The mean mode moves at 0.17 km/s and has a width of 0.18 THz, against a mean spacing between branches of 5.69/117 = 0.049 THz. Weighted by the particle conductivity, the median speed is 0.86 km/s, the median lifetime 4.0 ps and the median mean free path 4.0 nm.

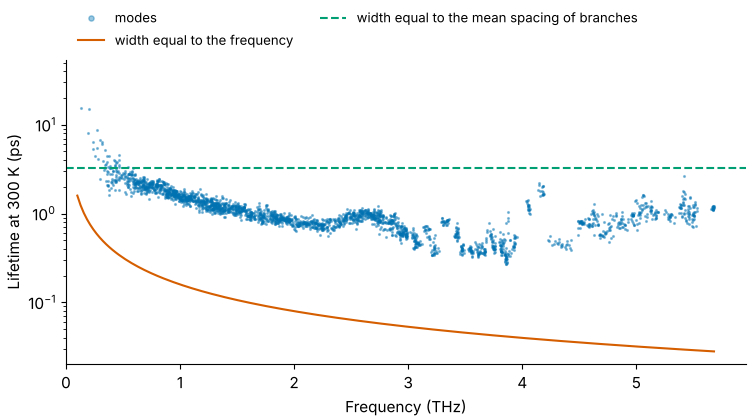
The lifetimes at 300 K of 2,500 modes of ordering F3-1, picked at random from the mesh's distinct wave vectors. Modes below the dashed line overlap their neighbours, as do some above it where branches crowd. Below the solid line a mode would hardly oscillate, and none of those drawn lies there.

#### The conductivity

Conductivities are in W/(m K). x, y and z are the Cartesian axes in which the conventional cell's unit vectors are a = (1.000, 0.000, 0.000), b = (−0.486, 0.874, 0.000), c = (−0.062, −0.248, 0.967).

| T (K) | xx | yy | zz | yz | xz | xy | Mean as particles | Mean between branches | Mean in total | Width ÷ frequency, capped at 100%, mean by heat capacity |
| --- | --- | --- | --- | --- | --- | --- | --- | --- | --- | --- |
| 50 | 0.371 | 0.353 | 0.205 | 0.003 | −0.022 | 0.010 | 0.240 | 0.070 | 0.310 | 1.5% |
| 100 | 0.276 | 0.256 | 0.156 | −0.001 | −0.019 | 0.018 | 0.120 | 0.110 | 0.229 | 3.0% |
| 150 | 0.248 | 0.228 | 0.146 | −0.002 | −0.019 | 0.019 | 0.080 | 0.127 | 0.207 | 4.4% |
| 200 | 0.236 | 0.214 | 0.143 | −0.003 | −0.018 | 0.020 | 0.060 | 0.137 | 0.198 | 5.9% |
| 300 | 0.224 | 0.201 | 0.144 | −0.004 | −0.017 | 0.020 | 0.040 | 0.149 | 0.190 | 8.8% |
| 400 | 0.218 | 0.196 | 0.148 | −0.004 | −0.017 | 0.019 | 0.030 | 0.157 | 0.187 | 11.7% |
| 500 | 0.215 | 0.193 | 0.152 | −0.004 | −0.016 | 0.018 | 0.024 | 0.163 | 0.187 | 14.7% |
| 600 | 0.214 | 0.191 | 0.156 | −0.004 | −0.016 | 0.017 | 0.020 | 0.167 | 0.187 | 17.6% |
| 750 | 0.212 | 0.190 | 0.162 | −0.004 | −0.015 | 0.016 | 0.016 | 0.172 | 0.188 | 22.0% |
| 900 | 0.212 | 0.190 | 0.168 | −0.005 | −0.015 | 0.015 | 0.013 | 0.176 | 0.190 | 26.4% |

At 300 K the principal values are 0.140, 0.191 and 0.238, and the terms between branches give 79% of the mean. From 300 to 600 K the mean goes as T to the power −0.02, where particles with a classical heat capacity would give −1. The value at 50 K hangs on few modes, and is the least sure.

With the heat capacity C, the mean conductivity gives the diffusivity κ/C, which sets how fast a change of temperature spreads, and the effusivity √(κC), which sets how much heat a surface takes up.

| T (K) | κ (W/(m K)) | C (MJ/(m³ K)) | Diffusivity (mm²/s) | Effusivity (W √s/(m² K)) |
| --- | --- | --- | --- | --- |
| 100 | 0.229 | 0.923 | 0.248 | 460 |
| 300 | 0.190 | 1.04 | 0.183 | 440 |
| 600 | 0.187 | 1.05 | 0.179 | 440 |

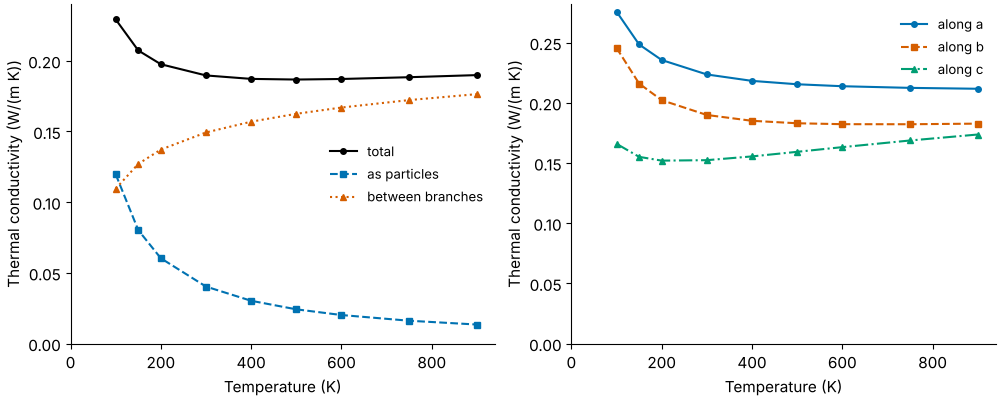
The lattice's thermal conductivity of ordering F3-1, from the first run (on a mesh, with Lorentzian lines), as the mean over directions with its two parts (left), and in total along the conventional cell's axes (right).

#### Which phonons carry it

| Frequency (THz) | Particle conductivity at 300 K (mW/(m K)) |
| --- | --- |
| 0.00 to 0.28 | 11.3 |
| 0.28 to 0.57 | 16.8 |
| 0.57 to 0.85 | 3.2 |
| 0.85 to 1.14 | 1.6 |
| 1.14 to 1.42 | 1.4 |
| 1.42 to 1.71 | 0.7 |
| 1.71 to 1.99 | 0.6 |
| 1.99 to 2.27 | 0.8 |
| 2.27 to 2.56 | 0.6 |
| 2.56 to 2.84 | 0.5 |
| 2.84 to 3.13 | 0.2 |
| 3.13 to 3.41 | 0.1 |
| 3.41 to 3.70 | 0.1 |
| 3.70 to 3.98 | 0.1 |
| 3.98 to 4.26 | 0.2 |
| 4.26 to 4.55 | 0.5 |
| 4.55 to 4.83 | 0.7 |
| 4.83 to 5.12 | 0.3 |
| 5.12 to 5.40 | 0.4 |
| 5.40 to 5.69 | 0.2 |

| Mean free path up to (nm) | Share of the particle conductivity |
| --- | --- |
| 0.060 | 0.4% |
| 0.12 | 2.3% |
| 0.24 | 10.6% |
| 0.48 | 22.4% |
| 0.96 | 31.3% |
| 1.9 | 39.0% |
| 3.9 | 49.0% |
| 7.7 | 69.6% |
| 15 | 93.7% |

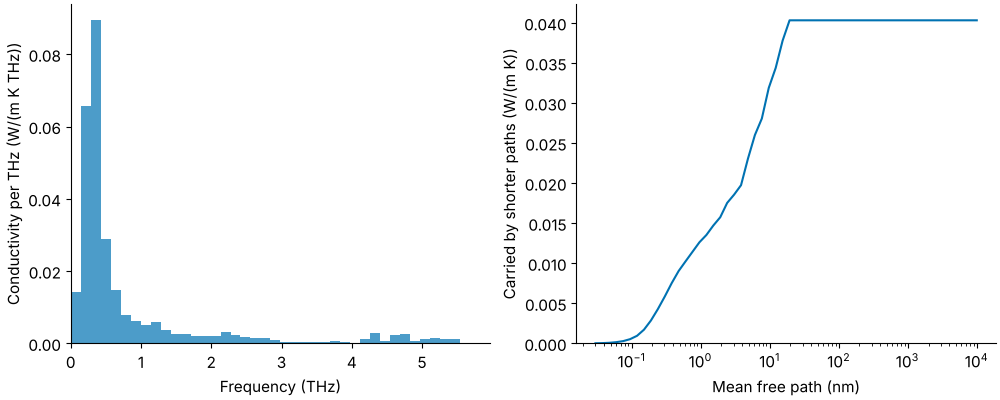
Which phonons of ordering F3-1 carry the particle part of the conductivity at 300 K, by frequency (left) and accumulated over mean free path (right). Half of it comes from under 0.4 THz, and half from paths shorter than 4.0 nm.

Walls a distance L apart add a rate of about v/L to each mode. This is the mean conductivity with them, taking the terms between branches as unchanged, beside that of an isotopically pure crystal.

| T (K) | Large crystal | L = 10 nm | L = 30 nm | L = 100 nm | L = 1,000 nm | No isotopes |
| --- | --- | --- | --- | --- | --- | --- |
| 100 | 0.229 | 0.172 | 0.195 | 0.214 | 0.227 | 0.229 |
| 300 | 0.190 | 0.178 | 0.184 | 0.188 | 0.189 | 0.190 |
| 600 | 0.187 | 0.184 | 0.186 | 0.187 | 0.187 | 0.187 |

#### Convergence

At 300 K, as means over directions in W/(m K):

| Run | Wave vectors | Range of the constants (Å) | As particles | Between branches | Total |
| --- | --- | --- | --- | --- | --- |
| Main | 144 | 6.68 | 0.040 | 0.149 | 0.190 |
| Coarser mesh | 48 | 6.68 | 0.030 | 0.149 | 0.179 |
| Coarser mesh and shorter range | 48 | 5.48 | 0.035 | 0.148 | 0.183 |

The runs' differences give an error bar on the mean at 300 K. Where the finer mesh gives more, what a mesh misses is taken to go as its spacing.

| Source | Arithmetic | Change (W/(m K)) |
| --- | --- | --- |
| Mesh, carried on to an endless one | (0.190 − 0.179)/(∛(144/48) − 1) | 0.025 |
| Range of the constants | 0.183 − 0.179 | 0.004 |

The root of the sum of their squares is 0.025 W/(m K).

A finite mesh misses the longest sound waves, and relaxation times treat collisions that keep the crystal momentum as if they resisted the flow. Both tend to make the value too low, and leaving out four-phonon scattering and defects makes it too high.

### Ordering F3-3

The structure (39 atoms in the primitive cell) is at rest in the potential, and its harmonic constants come from a supercell of 1092 atoms.

#### How anharmonic it is

Six supercells were drawn at each temperature from the harmonic phonons' own distribution of displacements, with zero-point motion and without modes under 0.3 THz. The measure is the rms of the force that the harmonic constants miss, over the rms of the whole force. The test's supercell is smaller than the phonons', and has harmonic constants of its own. Perturbation theory is taken here to be rough where that passes 0.4.

| T (K) | All atoms | Sb | I | W | Bi |
| --- | --- | --- | --- | --- | --- |
| 100 | 0.236 | 0.198 | 0.238 | 0.246 | 0.214 |
| 300 | 0.377 | 0.389 | 0.369 | 0.414 | 0.355 |
| 600 | 0.532 | 0.531 | 0.525 | 0.546 | 0.567 |

#### Third-order force constants

Each atom of the primitive cell was moved by ±0.03 Å along each axis, together with each atom within 7.05 Å of it, in a supercell of 117 atoms. That took 54,324 supercells. From the force F on a third atom, Φ = −[F(+,+) − F(+,−) − F(−,+) + F(−,−)]/(4h²), where h is the step. The constants were kept for the 29,133 ordered sets of three atoms, the first in the primitive cell, that all lie within that range of one another. They should not depend on the order of the three, and averaging over the orders changed them by 3.93%. They should also sum to zero over any one atom, since moving the whole crystal costs nothing. The cut-off breaks that rule slightly, and restoring it changed them by 2.87%.

#### Widths

A mode decays into two others, or merges with one, at a rate given by the golden rule, and its width is that rate over 2π. The sum runs over a mesh of 144 wave vectors, of which 76 are distinct, with tetrahedra for the conservation of energy. Natural isotopes add a width that doesn't depend on temperature. Widths here are full widths in THz, and a lifetime is τ = 1/(2π × width). These are the optical modes at Γ. The rule fails for a mode that is wider than its frequency, and overstates the isotopes' width in a flat branch. No separate long-range electric term is added to the phonons, so the splitting of longitudinal from transverse optical modes is missing at Γ and rough near it.

| Mode | THz | Width at 100 K | 300 K | 600 K | From isotopes | Lifetime at 300 K (ps) |
| --- | --- | --- | --- | --- | --- | --- |
| 4 | 0.31 | 0.0177 | 0.0543 | 0.1089 | 0.0000 | 2.93 |
| 5 | 0.32 | 0.0157 | 0.0485 | 0.0972 | 0.0000 | 3.28 |
| 6 | 0.49 | 0.0326 | 0.1007 | 0.2020 | 0.0000 | 1.58 |
| 7 | 0.57 | 0.0232 | 0.0722 | 0.1449 | 0.0000 | 2.20 |
| 8 | 0.59 | 0.0199 | 0.0611 | 0.1224 | 0.0000 | 2.61 |
| 9 | 0.65 | 0.0244 | 0.0751 | 0.1506 | 0.0000 | 2.12 |
| 10 | 0.68 | 0.0351 | 0.1085 | 0.2177 | 0.0000 | 1.47 |
| 11 | 0.70 | 0.0228 | 0.0701 | 0.1407 | 0.0000 | 2.27 |
| 12 | 0.75 | 0.0276 | 0.0848 | 0.1700 | 0.0000 | 1.88 |
| 13 | 0.78 | 0.0246 | 0.0757 | 0.1517 | 0.0000 | 2.10 |
| 14 | 0.83 | 0.0240 | 0.0739 | 0.1483 | 0.0000 | 2.15 |
| 15 | 0.84 | 0.0232 | 0.0717 | 0.1439 | 0.0000 | 2.22 |
| 16 | 0.87 | 0.0246 | 0.0766 | 0.1537 | 0.0000 | 2.08 |
| 17 | 0.90 | 0.0264 | 0.0810 | 0.1625 | 0.0000 | 1.96 |
| 18 | 0.96 | 0.0310 | 0.0966 | 0.1940 | 0.0000 | 1.65 |
| 19 | 0.98 | 0.0325 | 0.1004 | 0.2014 | 0.0000 | 1.59 |
| 20 | 0.99 | 0.0258 | 0.0798 | 0.1600 | 0.0000 | 2.00 |
| 21 | 0.99 | 0.0317 | 0.0973 | 0.1951 | 0.0000 | 1.64 |
| 22 | 1.03 | 0.0253 | 0.0774 | 0.1551 | 0.0000 | 2.06 |
| 23 | 1.05 | 0.0287 | 0.0880 | 0.1764 | 0.0000 | 1.81 |
| 24 | 1.07 | 0.0393 | 0.1225 | 0.2460 | 0.0000 | 1.30 |
| 25 | 1.08 | 0.0405 | 0.1254 | 0.2516 | 0.0000 | 1.27 |
| 26 | 1.12 | 0.0359 | 0.1118 | 0.2245 | 0.0000 | 1.42 |
| 27 | 1.17 | 0.0423 | 0.1306 | 0.2619 | 0.0000 | 1.22 |
| 28 | 1.22 | 0.0374 | 0.1158 | 0.2323 | 0.0000 | 1.37 |
| 29 | 1.24 | 0.0422 | 0.1312 | 0.2633 | 0.0000 | 1.21 |
| 30 | 1.24 | 0.0306 | 0.0941 | 0.1887 | 0.0000 | 1.69 |
| 31 | 1.27 | 0.0442 | 0.1361 | 0.2730 | 0.0000 | 1.17 |
| 32 | 1.30 | 0.0329 | 0.1010 | 0.2025 | 0.0000 | 1.58 |
| 33 | 1.31 | 0.0357 | 0.1097 | 0.2198 | 0.0000 | 1.45 |
| 34 | 1.34 | 0.0440 | 0.1351 | 0.2710 | 0.0000 | 1.18 |
| 35 | 1.34 | 0.0462 | 0.1431 | 0.2872 | 0.0000 | 1.11 |
| 36 | 1.38 | 0.0466 | 0.1434 | 0.2875 | 0.0000 | 1.11 |
| 37 | 1.39 | 0.0459 | 0.1420 | 0.2848 | 0.0000 | 1.12 |
| 38 | 1.41 | 0.0418 | 0.1281 | 0.2568 | 0.0000 | 1.24 |
| 39 | 1.45 | 0.0360 | 0.1105 | 0.2214 | 0.0000 | 1.44 |
| 40 | 1.46 | 0.0415 | 0.1269 | 0.2542 | 0.0000 | 1.25 |
| 41 | 1.49 | 0.0374 | 0.1149 | 0.2304 | 0.0000 | 1.39 |
| 42 | 1.51 | 0.0442 | 0.1373 | 0.2755 | 0.0000 | 1.16 |
| 43 | 1.57 | 0.0538 | 0.1667 | 0.3345 | 0.0000 | 0.955 |
| 44 | 1.60 | 0.0450 | 0.1380 | 0.2767 | 0.0000 | 1.15 |
| 45 | 1.61 | 0.0582 | 0.1796 | 0.3603 | 0.0000 | 0.886 |
| 46 | 1.63 | 0.0492 | 0.1514 | 0.3037 | 0.0000 | 1.05 |
| 47 | 1.67 | 0.0427 | 0.1325 | 0.2658 | 0.0000 | 1.20 |
| 48 | 1.69 | 0.0420 | 0.1286 | 0.2578 | 0.0000 | 1.24 |
| 49 | 1.71 | 0.0427 | 0.1310 | 0.2627 | 0.0000 | 1.21 |
| 50 | 1.77 | 0.0437 | 0.1362 | 0.2734 | 0.0000 | 1.17 |
| 51 | 1.80 | 0.0724 | 0.2233 | 0.4479 | 0.0000 | 0.713 |
| 52 | 1.85 | 0.0549 | 0.1686 | 0.3381 | 0.0000 | 0.944 |
| 53 | 1.86 | 0.0634 | 0.1966 | 0.3945 | 0.0000 | 0.810 |
| 54 | 1.88 | 0.0636 | 0.1967 | 0.3946 | 0.0000 | 0.809 |
| 55 | 1.95 | 0.0766 | 0.2385 | 0.4787 | 0.0000 | 0.667 |
| 56 | 1.97 | 0.0589 | 0.1833 | 0.3681 | 0.0000 | 0.868 |
| 57 | 1.99 | 0.0875 | 0.2691 | 0.5395 | 0.0000 | 0.592 |
| 58 | 2.02 | 0.0742 | 0.2316 | 0.4652 | 0.0000 | 0.687 |
| 59 | 2.04 | 0.0614 | 0.1891 | 0.3792 | 0.0000 | 0.842 |
| 60 | 2.11 | 0.0576 | 0.1779 | 0.3570 | 0.0000 | 0.894 |
| 61 | 2.13 | 0.0734 | 0.2247 | 0.4503 | 0.0000 | 0.708 |
| 62 | 2.18 | 0.0541 | 0.1656 | 0.3318 | 0.0000 | 0.961 |
| 63 | 2.23 | 0.0758 | 0.2317 | 0.4644 | 0.0001 | 0.687 |
| 64 | 2.31 | 0.0718 | 0.2202 | 0.4414 | 0.0002 | 0.722 |
| 65 | 2.32 | 0.0982 | 0.3014 | 0.6042 | 0.0000 | 0.528 |
| 66 | 2.40 | 0.0667 | 0.2036 | 0.4079 | 0.0001 | 0.782 |
| 67 | 2.42 | 0.0531 | 0.1609 | 0.3223 | 0.0000 | 0.989 |
| 68 | 2.50 | 0.0648 | 0.1987 | 0.3983 | 0.0000 | 0.801 |
| 69 | 2.54 | 0.0490 | 0.1496 | 0.2997 | 0.0000 | 1.06 |
| 70 | 2.57 | 0.0564 | 0.1718 | 0.3443 | 0.0000 | 0.926 |
| 71 | 2.58 | 0.0532 | 0.1618 | 0.3241 | 0.0000 | 0.983 |
| 72 | 2.67 | 0.0470 | 0.1423 | 0.2848 | 0.0001 | 1.12 |
| 73 | 2.67 | 0.0657 | 0.1986 | 0.3975 | 0.0001 | 0.801 |
| 74 | 2.71 | 0.0888 | 0.2695 | 0.5397 | 0.0001 | 0.590 |
| 75 | 2.76 | 0.0615 | 0.1839 | 0.3677 | 0.0000 | 0.865 |
| 76 | 2.77 | 0.0670 | 0.2016 | 0.4033 | 0.0001 | 0.789 |
| 77 | 2.80 | 0.0634 | 0.1890 | 0.3779 | 0.0000 | 0.842 |
| 78 | 2.80 | 0.0545 | 0.1627 | 0.3253 | 0.0000 | 0.978 |
| 79 | 2.84 | 0.0589 | 0.1751 | 0.3499 | 0.0000 | 0.909 |
| 80 | 2.85 | 0.0653 | 0.1969 | 0.3941 | 0.0000 | 0.808 |
| 81 | 2.87 | 0.0685 | 0.2037 | 0.4070 | 0.0000 | 0.781 |
| 82 | 2.92 | 0.0885 | 0.2633 | 0.5263 | 0.0000 | 0.604 |
| 83 | 2.94 | 0.1108 | 0.3346 | 0.6698 | 0.0000 | 0.476 |
| 84 | 2.98 | 0.0894 | 0.2662 | 0.5320 | 0.0000 | 0.598 |
| 85 | 3.01 | 0.1186 | 0.3548 | 0.7094 | 0.0000 | 0.449 |
| 86 | 3.04 | 0.1293 | 0.3922 | 0.7854 | 0.0000 | 0.406 |
| 87 | 3.19 | 0.0609 | 0.1795 | 0.3584 | 0.0000 | 0.887 |
| 88 | 3.22 | 0.1712 | 0.5076 | 1.0141 | 0.0000 | 0.314 |
| 89 | 3.37 | 0.0999 | 0.2917 | 0.5820 | 0.0000 | 0.546 |
| 90 | 3.47 | 0.1326 | 0.3962 | 0.7922 | 0.0000 | 0.402 |
| 91 | 3.54 | 0.1244 | 0.3693 | 0.7380 | 0.0000 | 0.431 |
| 92 | 3.55 | 0.1599 | 0.4750 | 0.9493 | 0.0000 | 0.335 |
| 93 | 3.58 | 0.1288 | 0.3844 | 0.7686 | 0.0000 | 0.414 |
| 94 | 3.65 | 0.0813 | 0.2357 | 0.4699 | 0.0000 | 0.675 |
| 95 | 3.68 | 0.1470 | 0.4423 | 0.8851 | 0.0000 | 0.360 |
| 96 | 3.73 | 0.0795 | 0.2334 | 0.4659 | 0.0000 | 0.682 |
| 97 | 3.79 | 0.1278 | 0.3772 | 0.7533 | 0.0000 | 0.422 |
| 98 | 3.81 | 0.1629 | 0.4778 | 0.9536 | 0.0000 | 0.333 |
| 99 | 3.85 | 0.2172 | 0.6357 | 1.2683 | 0.0000 | 0.250 |
| 100 | 3.89 | 0.1102 | 0.3276 | 0.6548 | 0.0000 | 0.486 |
| 101 | 4.14 | 0.1154 | 0.3392 | 0.6772 | 0.0000 | 0.469 |
| 102 | 4.21 | 0.0542 | 0.1560 | 0.3107 | 0.0007 | 1.02 |
| 103 | 4.29 | 0.0651 | 0.1848 | 0.3675 | 0.0007 | 0.858 |
| 104 | 4.41 | 0.0549 | 0.1582 | 0.3152 | 0.0000 | 1.01 |
| 105 | 4.50 | 0.0619 | 0.1789 | 0.3566 | 0.0002 | 0.888 |
| 106 | 4.53 | 0.0528 | 0.1500 | 0.2985 | 0.0019 | 1.05 |
| 107 | 4.57 | 0.0610 | 0.1742 | 0.3467 | 0.0014 | 0.907 |
| 108 | 4.77 | 0.0607 | 0.1724 | 0.3430 | 0.0003 | 0.921 |
| 109 | 4.91 | 0.0763 | 0.2183 | 0.4346 | 0.0002 | 0.728 |
| 110 | 4.98 | 0.0446 | 0.1258 | 0.2501 | 0.0002 | 1.26 |
| 111 | 5.03 | 0.0859 | 0.2399 | 0.4764 | 0.0006 | 0.662 |
| 112 | 5.14 | 0.0374 | 0.1041 | 0.2067 | 0.0001 | 1.53 |
| 113 | 5.22 | 0.0709 | 0.1964 | 0.3896 | 0.0024 | 0.801 |
| 114 | 5.34 | 0.0736 | 0.2034 | 0.4034 | 0.0010 | 0.779 |
| 115 | 5.43 | 0.0789 | 0.2179 | 0.4321 | 0.0006 | 0.728 |
| 116 | 5.48 | 0.0717 | 0.1977 | 0.3921 | 0.0000 | 0.805 |
| 117 | 5.66 | 0.0461 | 0.1263 | 0.2503 | 0.0150 | 1.13 |

Over the whole mesh at 300 K, with the branches numbered by frequency and the means weighted by heat capacity:

| Branch | Mean THz | Heat capacity (kJ/(m³ K)) | Mean speed (km/s) | Mean width (THz) | Particle conductivity (mW/(m K)) |
| --- | --- | --- | --- | --- | --- |
| 1 | 0.30 | 8.8 | 0.649 | 0.0470 | 11.1 |
| 2 | 0.35 | 8.8 | 0.559 | 0.0429 | 8.2 |
| 3 | 0.40 | 8.9 | 0.460 | 0.0506 | 4.3 |
| 4 | 0.46 | 9.0 | 0.412 | 0.0533 | 3.3 |
| 5 | 0.51 | 9.0 | 0.397 | 0.0559 | 3.7 |
| 6 | 0.56 | 9.0 | 0.294 | 0.0640 | 0.9 |
| 7 | 0.60 | 9.0 | 0.264 | 0.0656 | 0.7 |
| 8 | 0.63 | 9.0 | 0.216 | 0.0671 | 0.4 |
| 9 | 0.66 | 9.0 | 0.208 | 0.0706 | 0.4 |
| 10 | 0.69 | 9.0 | 0.189 | 0.0728 | 0.3 |
| 11 | 0.72 | 9.0 | 0.181 | 0.0763 | 0.3 |
| 12 | 0.75 | 9.0 | 0.173 | 0.0743 | 0.3 |
| 13 | 0.78 | 9.0 | 0.185 | 0.0788 | 0.3 |
| 14 | 0.81 | 9.0 | 0.168 | 0.0782 | 0.2 |
| 15 | 0.83 | 9.0 | 0.166 | 0.0778 | 0.2 |
| 16 | 0.86 | 9.0 | 0.159 | 0.0813 | 0.2 |
| 17 | 0.89 | 9.0 | 0.153 | 0.0880 | 0.2 |
| 18 | 0.92 | 9.0 | 0.176 | 0.0852 | 0.2 |
| 19 | 0.94 | 9.0 | 0.167 | 0.0853 | 0.2 |
| 20 | 0.96 | 9.0 | 0.169 | 0.0872 | 0.2 |
| 21 | 0.99 | 9.0 | 0.131 | 0.0926 | 0.1 |
| 22 | 1.01 | 9.0 | 0.155 | 0.0938 | 0.2 |
| 23 | 1.03 | 9.0 | 0.148 | 0.0987 | 0.1 |
| 24 | 1.06 | 9.0 | 0.156 | 0.1027 | 0.1 |
| 25 | 1.08 | 9.0 | 0.151 | 0.1043 | 0.1 |
| 26 | 1.11 | 9.0 | 0.149 | 0.1063 | 0.1 |
| 27 | 1.14 | 9.0 | 0.138 | 0.1109 | 0.1 |
| 28 | 1.17 | 9.0 | 0.172 | 0.1101 | 0.2 |
| 29 | 1.19 | 9.0 | 0.195 | 0.1126 | 0.2 |
| 30 | 1.21 | 9.0 | 0.177 | 0.1146 | 0.2 |
| 31 | 1.24 | 9.0 | 0.184 | 0.1253 | 0.2 |
| 32 | 1.27 | 9.0 | 0.151 | 0.1201 | 0.1 |
| 33 | 1.30 | 9.0 | 0.157 | 0.1189 | 0.1 |
| 34 | 1.32 | 9.0 | 0.155 | 0.1271 | 0.1 |
| 35 | 1.35 | 9.0 | 0.145 | 0.1259 | 0.1 |
| 36 | 1.38 | 9.0 | 0.129 | 0.1234 | 0.1 |
| 37 | 1.40 | 9.0 | 0.129 | 0.1268 | 0.1 |
| 38 | 1.42 | 9.0 | 0.132 | 0.1298 | 0.1 |
| 39 | 1.45 | 9.0 | 0.142 | 0.1346 | 0.1 |
| 40 | 1.48 | 9.0 | 0.138 | 0.1392 | 0.1 |
| 41 | 1.51 | 9.0 | 0.163 | 0.1408 | 0.1 |
| 42 | 1.53 | 9.0 | 0.160 | 0.1451 | 0.1 |
| 43 | 1.57 | 9.0 | 0.149 | 0.1525 | 0.1 |
| 44 | 1.60 | 9.0 | 0.147 | 0.1527 | 0.1 |
| 45 | 1.62 | 9.0 | 0.146 | 0.1514 | 0.1 |
| 46 | 1.66 | 9.0 | 0.144 | 0.1547 | 0.1 |
| 47 | 1.69 | 8.9 | 0.155 | 0.1464 | 0.1 |
| 48 | 1.72 | 8.9 | 0.150 | 0.1482 | 0.1 |
| 49 | 1.75 | 8.9 | 0.141 | 0.1510 | 0.1 |
| 50 | 1.78 | 8.9 | 0.157 | 0.1664 | 0.1 |
| 51 | 1.81 | 8.9 | 0.118 | 0.1686 | 0.1 |
| 52 | 1.84 | 8.9 | 0.120 | 0.1727 | 0.1 |
| 53 | 1.86 | 8.9 | 0.131 | 0.1865 | 0.1 |
| 54 | 1.89 | 8.9 | 0.156 | 0.2022 | 0.1 |
| 55 | 1.93 | 8.9 | 0.151 | 0.2053 | 0.1 |
| 56 | 1.96 | 8.9 | 0.161 | 0.2062 | 0.1 |
| 57 | 1.99 | 8.9 | 0.143 | 0.2081 | 0.1 |
| 58 | 2.03 | 8.9 | 0.175 | 0.2022 | 0.1 |
| 59 | 2.09 | 8.9 | 0.180 | 0.2005 | 0.1 |
| 60 | 2.14 | 8.9 | 0.225 | 0.2088 | 0.2 |
| 61 | 2.19 | 8.9 | 0.222 | 0.2105 | 0.2 |
| 62 | 2.23 | 8.9 | 0.214 | 0.2098 | 0.1 |
| 63 | 2.27 | 8.9 | 0.195 | 0.2159 | 0.1 |
| 64 | 2.32 | 8.9 | 0.160 | 0.2220 | 0.1 |
| 65 | 2.36 | 8.9 | 0.167 | 0.2147 | 0.1 |
| 66 | 2.40 | 8.9 | 0.195 | 0.2035 | 0.1 |
| 67 | 2.44 | 8.9 | 0.162 | 0.1973 | 0.1 |
| 68 | 2.48 | 8.9 | 0.116 | 0.1774 | 0.0 |
| 69 | 2.52 | 8.9 | 0.111 | 0.1740 | 0.0 |
| 70 | 2.56 | 8.9 | 0.112 | 0.1922 | 0.0 |
| 71 | 2.59 | 8.9 | 0.114 | 0.1779 | 0.0 |
| 72 | 2.63 | 8.9 | 0.140 | 0.1730 | 0.1 |
| 73 | 2.66 | 8.9 | 0.127 | 0.1737 | 0.1 |
| 74 | 2.70 | 8.9 | 0.110 | 0.1958 | 0.0 |
| 75 | 2.72 | 8.9 | 0.114 | 0.1828 | 0.0 |
| 76 | 2.75 | 8.9 | 0.102 | 0.1789 | 0.0 |
| 77 | 2.77 | 8.9 | 0.096 | 0.1867 | 0.0 |
| 78 | 2.80 | 8.9 | 0.138 | 0.2140 | 0.1 |
| 79 | 2.83 | 8.9 | 0.132 | 0.2088 | 0.1 |
| 80 | 2.87 | 8.8 | 0.109 | 0.2080 | 0.0 |
| 81 | 2.91 | 8.8 | 0.103 | 0.2445 | 0.0 |
| 82 | 2.93 | 8.8 | 0.092 | 0.3053 | 0.0 |
| 83 | 2.96 | 8.8 | 0.088 | 0.2831 | 0.0 |
| 84 | 3.00 | 8.8 | 0.081 | 0.2937 | 0.0 |
| 85 | 3.03 | 8.8 | 0.106 | 0.3103 | 0.0 |
| 86 | 3.07 | 8.8 | 0.129 | 0.3639 | 0.0 |
| 87 | 3.16 | 8.8 | 0.191 | 0.2592 | 0.1 |
| 88 | 3.23 | 8.8 | 0.113 | 0.4616 | 0.0 |
| 89 | 3.39 | 8.8 | 0.138 | 0.2810 | 0.0 |
| 90 | 3.46 | 8.8 | 0.131 | 0.4303 | 0.0 |
| 91 | 3.51 | 8.8 | 0.139 | 0.4011 | 0.0 |
| 92 | 3.56 | 8.8 | 0.101 | 0.4770 | 0.0 |
| 93 | 3.62 | 8.8 | 0.133 | 0.3407 | 0.0 |
| 94 | 3.67 | 8.8 | 0.132 | 0.3662 | 0.0 |
| 95 | 3.71 | 8.7 | 0.154 | 0.3298 | 0.0 |
| 96 | 3.75 | 8.7 | 0.126 | 0.3665 | 0.0 |
| 97 | 3.80 | 8.7 | 0.117 | 0.4145 | 0.0 |
| 98 | 3.83 | 8.7 | 0.117 | 0.4972 | 0.0 |
| 99 | 3.87 | 8.7 | 0.143 | 0.3920 | 0.0 |
| 100 | 3.93 | 8.7 | 0.104 | 0.3705 | 0.0 |
| 101 | 4.19 | 8.7 | 0.144 | 0.2249 | 0.1 |
| 102 | 4.27 | 8.7 | 0.213 | 0.2039 | 0.1 |
| 103 | 4.33 | 8.7 | 0.229 | 0.2388 | 0.2 |
| 104 | 4.45 | 8.6 | 0.175 | 0.1873 | 0.1 |
| 105 | 4.52 | 8.6 | 0.167 | 0.1545 | 0.1 |
| 106 | 4.57 | 8.6 | 0.191 | 0.1541 | 0.1 |
| 107 | 4.70 | 8.6 | 0.318 | 0.2628 | 0.3 |
| 108 | 4.78 | 8.6 | 0.298 | 0.2586 | 0.2 |
| 109 | 4.88 | 8.6 | 0.177 | 0.2096 | 0.1 |
| 110 | 4.98 | 8.5 | 0.059 | 0.1676 | 0.0 |
| 111 | 5.03 | 8.5 | 0.151 | 0.1563 | 0.1 |
| 112 | 5.11 | 8.5 | 0.179 | 0.1445 | 0.1 |
| 113 | 5.22 | 8.5 | 0.209 | 0.1769 | 0.1 |
| 114 | 5.34 | 8.5 | 0.212 | 0.1972 | 0.1 |
| 115 | 5.45 | 8.5 | 0.136 | 0.2065 | 0.1 |
| 116 | 5.51 | 8.4 | 0.100 | 0.1917 | 0.0 |
| 117 | 5.66 | 8.4 | 0.061 | 0.1468 | 0.0 |

The heat capacity comes to 1.04 MJ/(m³ K), and the last column to 0.0437 W/(m K). The mean mode moves at 0.17 km/s and has a width of 0.18 THz, against a mean spacing between branches of 5.68/117 = 0.049 THz. Weighted by the particle conductivity, the median speed is 0.90 km/s, the median lifetime 4.2 ps and the median mean free path 4.6 nm.

#### The conductivity

Conductivities are in W/(m K). x, y and z are the Cartesian axes in which the conventional cell's unit vectors are a = (1.000, 0.000, 0.000), b = (−0.487, 0.873, 0.001), c = (−0.062, −0.245, 0.967).

| T (K) | xx | yy | zz | yz | xz | xy | Mean as particles | Mean between branches | Mean in total | Width ÷ frequency, capped at 100%, mean by heat capacity |
| --- | --- | --- | --- | --- | --- | --- | --- | --- | --- | --- |
| 50 | 0.392 | 0.377 | 0.234 | 0.003 | −0.023 | 0.010 | 0.264 | 0.070 | 0.334 | 1.5% |
| 100 | 0.289 | 0.267 | 0.171 | −0.003 | −0.020 | 0.015 | 0.130 | 0.112 | 0.242 | 3.0% |
| 150 | 0.259 | 0.235 | 0.156 | −0.004 | −0.019 | 0.016 | 0.087 | 0.130 | 0.217 | 4.4% |
| 200 | 0.245 | 0.220 | 0.152 | −0.005 | −0.018 | 0.017 | 0.065 | 0.140 | 0.206 | 5.9% |
| 300 | 0.232 | 0.207 | 0.151 | −0.005 | −0.017 | 0.017 | 0.044 | 0.153 | 0.197 | 8.8% |
| 400 | 0.227 | 0.201 | 0.154 | −0.005 | −0.016 | 0.017 | 0.033 | 0.161 | 0.194 | 11.7% |
| 500 | 0.224 | 0.198 | 0.158 | −0.005 | −0.016 | 0.017 | 0.026 | 0.167 | 0.194 | 14.6% |
| 600 | 0.222 | 0.197 | 0.162 | −0.005 | −0.015 | 0.016 | 0.022 | 0.172 | 0.194 | 17.6% |
| 750 | 0.221 | 0.197 | 0.168 | −0.005 | −0.015 | 0.016 | 0.017 | 0.178 | 0.195 | 22.0% |
| 900 | 0.221 | 0.197 | 0.174 | −0.005 | −0.014 | 0.016 | 0.015 | 0.183 | 0.197 | 26.3% |

At 300 K the principal values are 0.148, 0.198 and 0.244, and the terms between branches give 78% of the mean. From 300 to 600 K the mean goes as T to the power −0.02, where particles with a classical heat capacity would give −1. The value at 50 K hangs on few modes, and is the least sure.

With the heat capacity C, the mean conductivity gives the diffusivity κ/C, which sets how fast a change of temperature spreads, and the effusivity √(κC), which sets how much heat a surface takes up.

| T (K) | κ (W/(m K)) | C (MJ/(m³ K)) | Diffusivity (mm²/s) | Effusivity (W √s/(m² K)) |
| --- | --- | --- | --- | --- |
| 100 | 0.242 | 0.924 | 0.262 | 470 |
| 300 | 0.197 | 1.04 | 0.190 | 450 |
| 600 | 0.194 | 1.05 | 0.185 | 450 |

#### Which phonons carry it

| Frequency (THz) | Particle conductivity at 300 K (mW/(m K)) |
| --- | --- |
| 0.00 to 0.28 | 13.2 |
| 0.28 to 0.57 | 18.0 |
| 0.57 to 0.85 | 3.5 |
| 0.85 to 1.14 | 1.8 |
| 1.14 to 1.42 | 1.4 |
| 1.42 to 1.70 | 0.9 |
| 1.70 to 1.99 | 0.6 |
| 1.99 to 2.27 | 0.8 |
| 2.27 to 2.56 | 0.5 |
| 2.56 to 2.84 | 0.4 |
| 2.84 to 3.12 | 0.2 |
| 3.12 to 3.41 | 0.1 |
| 3.41 to 3.69 | 0.1 |
| 3.69 to 3.97 | 0.2 |
| 3.97 to 4.26 | 0.1 |
| 4.26 to 4.54 | 0.4 |
| 4.54 to 4.83 | 0.7 |
| 4.83 to 5.11 | 0.3 |
| 5.11 to 5.39 | 0.4 |
| 5.39 to 5.68 | 0.1 |

| Mean free path up to (nm) | Share of the particle conductivity |
| --- | --- |
| 0.060 | 0.4% |
| 0.12 | 2.3% |
| 0.24 | 9.7% |
| 0.48 | 20.3% |
| 0.96 | 28.7% |
| 1.9 | 37.8% |
| 3.9 | 46.1% |
| 7.7 | 64.5% |
| 15 | 87.0% |

Walls a distance L apart add a rate of about v/L to each mode. This is the mean conductivity with them, taking the terms between branches as unchanged, beside that of an isotopically pure crystal.

| T (K) | Large crystal | L = 10 nm | L = 30 nm | L = 100 nm | L = 1,000 nm | No isotopes |
| --- | --- | --- | --- | --- | --- | --- |
| 100 | 0.242 | 0.177 | 0.201 | 0.223 | 0.240 | 0.242 |
| 300 | 0.197 | 0.184 | 0.190 | 0.194 | 0.196 | 0.197 |
| 600 | 0.194 | 0.190 | 0.192 | 0.193 | 0.194 | 0.194 |

#### Convergence

At 300 K, as means over directions in W/(m K):

| Run | Wave vectors | Range of the constants (Å) | As particles | Between branches | Total |
| --- | --- | --- | --- | --- | --- |
| Main | 144 | 7.05 | 0.044 | 0.153 | 0.197 |
| Coarser mesh | 48 | 7.05 | 0.032 | 0.153 | 0.186 |
| Coarser mesh and shorter range | 48 | 5.78 | 0.033 | 0.153 | 0.185 |

The runs' differences give an error bar on the mean at 300 K. Where the finer mesh gives more, what a mesh misses is taken to go as its spacing.

| Source | Arithmetic | Change (W/(m K)) |
| --- | --- | --- |
| Mesh, carried on to an endless one | (0.197 − 0.186)/(∛(144/48) − 1) | 0.025 |
| Range of the constants | 0.185 − 0.186 | −0.001 |

The root of the sum of their squares is 0.025 W/(m K).

A finite mesh misses the longest sound waves, and relaxation times treat collisions that keep the crystal momentum as if they resisted the flow. Both tend to make the value too low, and leaving out four-phonon scattering and defects makes it too high.

### The polymorph's values

| T (K) | Mean over directions (W/(m K)) | Share from coherence between branches | Spread among orderings |
| --- | --- | --- | --- |
| 100 | 0.230 | 48% | 0.0035 |
| 200 | 0.198 | 69% | 0.0022 |
| 300 | 0.190 | 79% | 0.0019 |
| 600 | 0.188 | 89% | 0.0018 |
| 900 | 0.190 | 93% | 0.0020 |

At 300 K the mean is 0.19 ± 0.03 W/(m K). That bar is the mean's alone, and covers the mesh and the range of the third-order constants, but those constants weren't tested against DFT for ordering F3-1 or ordering F3-3. It doesn't cover the harmonic supercell's size, four-phonon scattering, the shift of frequencies with temperature or defects, which may matter more.

At 300 K ordering F3-1 conducts 0.224, 0.190 and 0.152 W/(m K) along its conventional axes a, b and c. Half of its particle part comes from mean free paths under 4.0 nm, and grains of 30 nm would bring the average over the orderings down to 0.185 W/(m K).

The error bar is the weighted mean of the orderings' own, which are 0.025 for ordering F3-1 and 0.025 for ordering F3-3. The formula for the coherence counts beating within one layer, chain or molecular unit as flow, even where no force joins that unit to the next. So it can overstate the conductivity across weak bonds, and with it the mean, which the bar doesn't cover. In ordering F3-1 the modes' widths at 300 K average 9% of their frequencies, counting none as over 100%, and modes wider than their frequency hold 0.0% of the heat capacity. The theory takes the widths to be small, so the value is far rougher than its bar. In ordering F3-3 the modes' widths at 300 K average 9% of their frequencies, counting none as over 100%, and modes wider than their frequency hold 0.0% of the heat capacity. The theory takes the widths to be small, so the value is far rougher than its bar. With the force constants interpolated between the supercell's own wave vectors, ordering F3-1 has imaginary modes down to 0.17i THz, which are left out of any sum that meets them. At q = (0, 0, 1/2) in the conventional cell's reciprocal axes, interpolation gives 0.17i THz, and a supercell that holds that wave vector gives 0.21 THz. So that mode is an artefact of the interpolation. With the force constants interpolated between the supercell's own wave vectors, ordering F3-3 has imaginary modes down to 0.17i THz, which are left out of any sum that meets them. At q = (0, 0, 1/2) in the conventional cell's reciprocal axes, interpolation gives 0.17i THz, and a supercell that holds that wave vector gives 0.20 THz. So that mode is an artefact of the interpolation. In ordering F3-1 44% of the rms force at 300 K isn't harmonic, so its values at that temperature and above are rough. In ordering F3-3 53% of the rms force at 600 K isn't harmonic, so its values at that temperature and above are rough. For W in ordering F3-3 41% of the rms force isn't harmonic at 300 K, so that element's motion is rough from there. No separate long-range electric term is added to the phonons, so the splitting of longitudinal from transverse optical modes is missing at Γ and rough near it. The values are for a perfect crystal, and assume that the phase survives at each temperature.

The terms between branches here have Lorentzian lines, which overstate the pairs of modes that lie far apart in frequency. A rough test took the modes as damped oscillators instead, with 16 wave vectors, a small supercell and the widths found before. At 300 K it lowers the mean conductivity of ordering F3-1 by 7%, or 10% in the worst direction; and the mean conductivity of ordering F3-3 by 8%, or 11% in the worst direction. So the values with Lorentzians are probably too high by about that much, which their bars don't cover.

Further known sources of error: the Lorentzian lines, which overstate the terms between branches.

## Powder patterns and thermal motion of polymorph F3

DFT here is VASP in r²SCAN+rVV10.

The phonons here are calculated in the learned interatomic potential that was used for the structure search.

A powder pattern is how a laboratory would recognise the phase. The lines' places follow from the cell by Bragg's law, λ = 2d sin θ, and their strengths from the structure factor F = Σ f·exp(−2π² g·U·g)·exp(2πi g·r), summed over the atoms. Here g is the reciprocal vector of length 1/d, r an atom's place, U its tensor of mean square displacements, and f its scattering strength. For X-rays f starts at the atomic number and falls with sin θ/λ, and for neutrons it's a fixed length, which doesn't grow with the atomic number. Both come from standard tables for neutral, natural atoms. The wavelength is set to λ = 1.5406 Å (copper Kα₁) throughout.

Polymorph F3 is an ensemble of orderings. Patterns were simulated for ordering F3-1 (P1, 39 atoms) and ordering F3-3 (P1, 39 atoms), which stand for 90% and 8% of its weight at 300 K, each for itself and for any uncalculated orderings that are assigned to it. The drawn pattern is their sum with those weights. Each is a periodic ordering, so disorder within a crystal isn't included.

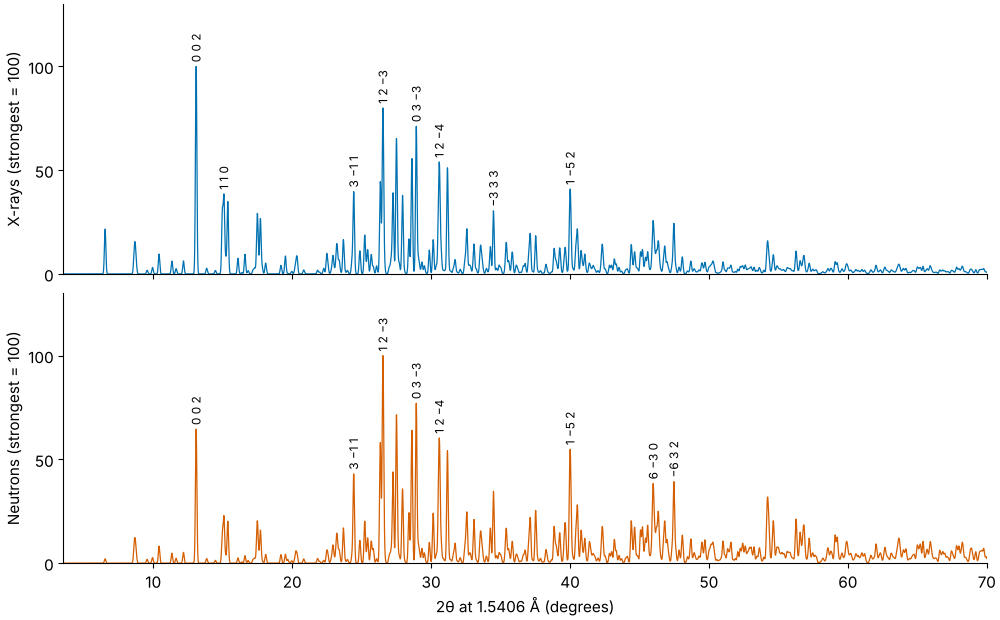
The calculated powder pattern of ordering F3-1 and ordering F3-3, added by their weights as separate crystallites, for X-rays (top) and neutrons (bottom). Lines are given a full width of 0.12°, and some strong peaks are labelled, in the conventional cell of ordering F3-1, by the reflection that adds the most at their top.

### Ordering F3-1

DFT's static cell, in P1, has a = 11.688, b = 11.738 and c = 13.861 Å, with α = 100.7°, β = 93.4° and γ = 118.9°. The thermal strain comes from the learned potential's phonons in twelve strained cells. To first order it is the elastic compliance times Σ E·γ/V, where E is a mode's energy with its zero-point part, γ its Grüneisen tensor and V the volume. At 300 K that gives 1.28%, 1.05% and 0.79% along a, b and c. The cell then has a = 11.839, b = 11.861 and c = 13.970 Å, with α = 101.2°, β = 92.6° and γ = 118.7°, which is 3.4% larger in volume. The fractional coordinates are left as DFT's.

#### Thermal motion

An atom of mass m has U = Σ E·e·e*/(m·ω²), averaged over the mesh's wave vectors and summed over the branches, where E is a mode's energy with its zero-point part and e the atom's part of its eigenvector. These come from the learned potential's harmonic phonons, on a mesh of 8×8×6. A finite mesh misses a little of the longest waves' motion. At 300 K the distinct sites have the following, in Å², with B = 8π²U for the mean.

| Element and Wyckoff letter | x | y | z | Least U | Middle | Greatest | Mean U | B |
| --- | --- | --- | --- | --- | --- | --- | --- | --- |
| Sb a | 0.6881 | 0.5255 | 0.0175 | 0.0258 | 0.0286 | 0.0378 | 0.0307 | 2.43 |
| I a | 0.1350 | 0.0255 | 0.1627 | 0.0304 | 0.0368 | 0.0742 | 0.0471 | 3.72 |
| I a | 0.6107 | 0.6625 | 0.6431 | 0.0194 | 0.0383 | 0.0573 | 0.0383 | 3.03 |
| I a | 0.9305 | 0.5953 | 0.1454 | 0.0265 | 0.0368 | 0.0578 | 0.0404 | 3.19 |
| I a | 0.9180 | 0.2989 | 0.6307 | 0.0221 | 0.0369 | 0.0414 | 0.0335 | 2.64 |
| I a | 0.9580 | 0.1314 | 0.8636 | 0.0292 | 0.0523 | 0.0804 | 0.0540 | 4.26 |
| I a | 0.9158 | 0.6333 | 0.6319 | 0.0208 | 0.0279 | 0.0416 | 0.0301 | 2.38 |
| I a | 0.8003 | 0.1625 | 0.1427 | 0.0263 | 0.0293 | 0.0531 | 0.0362 | 2.86 |
| I a | 0.2140 | 0.4413 | 0.1402 | 0.0259 | 0.0346 | 0.0875 | 0.0493 | 3.90 |
| I a | 0.0543 | 0.9896 | 0.3568 | 0.0208 | 0.0340 | 0.0476 | 0.0341 | 2.69 |
| I a | 0.6644 | 0.2530 | 0.8877 | 0.0223 | 0.0292 | 0.0517 | 0.0344 | 2.71 |
| I a | 0.2229 | 0.0080 | 0.9660 | 0.0313 | 0.0352 | 0.0844 | 0.0503 | 3.97 |
| I a | 0.1157 | 0.5633 | 0.8896 | 0.0277 | 0.0314 | 0.0654 | 0.0415 | 3.28 |
| I a | 0.9277 | 0.9633 | 0.5930 | 0.0195 | 0.0326 | 0.0493 | 0.0338 | 2.67 |
| I a | 0.6577 | 0.7378 | 0.1423 | 0.0233 | 0.0299 | 0.0683 | 0.0405 | 3.20 |
| I a | 0.5217 | 0.8455 | 0.8886 | 0.0238 | 0.0306 | 0.0683 | 0.0409 | 3.23 |
| I a | 0.5334 | 0.3289 | 0.1686 | 0.0268 | 0.0438 | 0.0537 | 0.0414 | 3.27 |
| I a | 0.8223 | 0.6782 | 0.8869 | 0.0292 | 0.0467 | 0.0913 | 0.0557 | 4.40 |
| I a | 0.4028 | 0.8872 | 0.1740 | 0.0251 | 0.0364 | 0.0551 | 0.0389 | 3.07 |
| I a | 0.4069 | 0.4259 | 0.8783 | 0.0254 | 0.0422 | 0.0778 | 0.0485 | 3.83 |
| I a | 0.2680 | 0.9654 | 0.6790 | 0.0237 | 0.0475 | 0.0525 | 0.0412 | 3.26 |
| I a | 0.2701 | 0.6409 | 0.6322 | 0.0187 | 0.0310 | 0.0682 | 0.0393 | 3.10 |
| I a | 0.7335 | 0.3365 | 0.4069 | 0.0195 | 0.0352 | 0.0505 | 0.0351 | 2.77 |
| I a | 0.4233 | 0.3668 | 0.4123 | 0.0196 | 0.0264 | 0.0455 | 0.0305 | 2.41 |
| I a | 0.0785 | 0.3337 | 0.3888 | 0.0189 | 0.0283 | 0.0479 | 0.0317 | 2.50 |
| I a | 0.4269 | 0.7083 | 0.4010 | 0.0220 | 0.0379 | 0.0573 | 0.0391 | 3.09 |
| I a | 0.7508 | 0.0214 | 0.3901 | 0.0193 | 0.0322 | 0.0373 | 0.0296 | 2.34 |
| I a | 0.7469 | 0.6592 | 0.3959 | 0.0192 | 0.0347 | 0.0404 | 0.0314 | 2.48 |
| I a | 0.3987 | 0.0295 | 0.4397 | 0.0204 | 0.0324 | 0.0508 | 0.0345 | 2.73 |
| I a | 0.2339 | 0.2727 | 0.6042 | 0.0192 | 0.0345 | 0.0596 | 0.0378 | 2.98 |
| I a | 0.5909 | 0.9741 | 0.6406 | 0.0190 | 0.0360 | 0.0385 | 0.0311 | 2.46 |
| I a | 0.5869 | 0.3297 | 0.6435 | 0.0181 | 0.0321 | 0.0386 | 0.0296 | 2.33 |
| I a | 0.0981 | 0.6942 | 0.4222 | 0.0208 | 0.0338 | 0.0549 | 0.0365 | 2.88 |
| W a | 0.6682 | 0.5003 | 0.5221 | 0.0192 | 0.0199 | 0.0285 | 0.0225 | 1.78 |
| W a | 0.3422 | 0.8374 | 0.5335 | 0.0175 | 0.0248 | 0.0307 | 0.0243 | 1.92 |
| W a | 0.9897 | 0.1654 | 0.5053 | 0.0175 | 0.0226 | 0.0264 | 0.0222 | 1.75 |
| Bi a | 0.3830 | 0.6437 | 0.0092 | 0.0277 | 0.0291 | 0.0348 | 0.0305 | 2.41 |
| Bi a | 0.9547 | 0.3434 | 0.0060 | 0.0279 | 0.0318 | 0.0355 | 0.0317 | 2.51 |
| Bi a | 0.5145 | 0.0832 | 0.0431 | 0.0279 | 0.0282 | 0.0408 | 0.0323 | 2.55 |

| T (K) | Mean U of Sb | Mean U of I | Mean U of W | Mean U of Bi |
| --- | --- | --- | --- | --- |
| 0 | 0.0022 | 0.0027 | 0.0015 | 0.0018 |
| 100 | 0.0105 | 0.0132 | 0.0079 | 0.0107 |
| 200 | 0.0206 | 0.0258 | 0.0154 | 0.0211 |
| 300 | 0.0307 | 0.0386 | 0.0230 | 0.0315 |
| 400 | 0.0409 | 0.0515 | 0.0307 | 0.0420 |
| 600 | 0.0613 | 0.0771 | 0.0459 | 0.0630 |
| 900 | 0.0919 | 0.1156 | 0.0689 | 0.0944 |

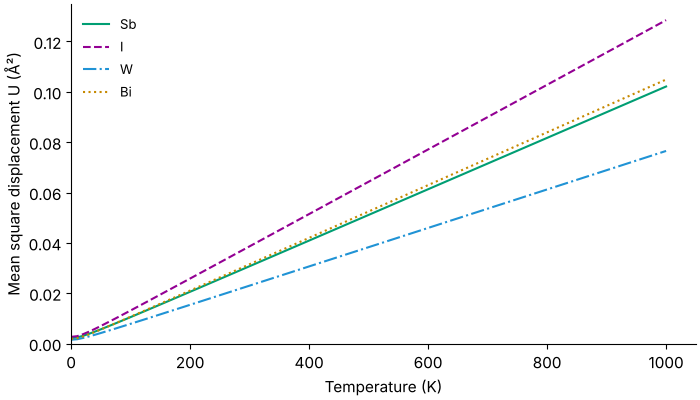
The harmonic mean square displacement along one direction in ordering F3-1, averaged over directions and over each element's atoms. What remains at 0 K is zero-point motion.

#### The strongest X-ray line, worked through

For 0 0 2, d = 6.7613 Å, so 2θ = 13.08° and sin θ/λ = 0.0740 per Å. Each element's sum is over its atoms in the calculated cell of 39, and holds their phases and thermal factors.

| Element | f (electrons) | Sum, real part | Imaginary part |
| --- | --- | --- | --- |
| Sb | 48.77 | 0.965 | 0.216 |
| I | 50.73 | 0.997 | 0.497 |
| W | 71.52 | 2.838 | 0.740 |
| Bi | 80.35 | 2.812 | 0.697 |

Adding f times each sum gives |F| = 546.1 electrons. The line's strength is |F|² times the number of equivalent reflections, 2, times the Lorentz and polarisation factor (1 + cos²2θ)/(sin²θ·cos θ) = 151.1. Neutrons have the same form without the factor 1 + cos²2θ.

#### Lines

From 2θ = 3.1° to 70°, 669 distinct reflections reach 1% of the strongest for X-rays or for neutrons. These are the 150 strongest. Reflections that overlap are listed apart.

| h k l | d (Å) | 2θ (°) | Equivalents | X-ray F (electrons) | X-ray strength (strongest = 100) | Neutron F (fm) | Neutron strength (strongest = 100) |
| --- | --- | --- | --- | --- | --- | --- | --- |
| 0 0 1 | 13.5226 | 6.53 | 2 | 126.0 | 21.6 | 4.5 | 3.0 |
| 1 0 0 | 10.2446 | 8.62 | 2 | 109.7 | 9.4 | 11.4 | 11.2 |
| 1 −1 0 | 10.1557 | 8.70 | 2 | 116.5 | 10.4 | 11.7 | 11.6 |
| 1 −1 1 | 8.4898 | 10.41 | 2 | 135.5 | 9.8 | 14.4 | 12.2 |
| −1 1 1 | 7.7957 | 11.34 | 2 | 119.8 | 6.4 | 12.1 | 7.2 |
| 0 1 1 | 7.2663 | 12.17 | 2 | 125.6 | 6.1 | 13.1 | 7.4 |
| 0 0 2 | 6.7613 | 13.08 | 2 | 546.1 | 100.0 | 50.2 | 94.6 |
| 2 −1 0 | 5.9129 | 14.97 | 2 | 300.0 | 22.9 | 24.8 | 17.7 |
| 1 −1 2 | 5.8732 | 15.07 | 2 | 180.9 | 8.2 | 18.2 | 9.4 |
| 1 1 0 | 5.8671 | 15.09 | 2 | 337.6 | 28.6 | 28.6 | 23.1 |
| 1 −2 1 | 5.7633 | 15.36 | 2 | 385.3 | 35.9 | 33.4 | 30.5 |
| −2 1 1 | 5.5027 | 16.09 | 2 | 187.6 | 7.7 | 12.4 | 3.8 |
| 2 −1 1 | 5.3363 | 16.60 | 2 | 217.4 | 9.8 | 15.4 | 5.5 |
| 2 −2 0 | 5.0779 | 17.45 | 2 | 197.4 | 7.3 | 21.3 | 9.6 |
| 1 1 −2 | 5.0636 | 17.50 | 2 | 334.7 | 20.7 | 29.0 | 17.8 |
| −1 2 1 | 5.0038 | 17.71 | 2 | 385.0 | 26.8 | 33.7 | 23.5 |
| −2 1 2 | 4.5461 | 19.51 | 2 | 233.5 | 8.1 | 18.3 | 5.7 |
| 0 2 1 | 4.3810 | 20.25 | 2 | 179.9 | 4.4 | 20.5 | 6.7 |
| 2 −1 2 | 4.3615 | 20.35 | 2 | 235.2 | 7.5 | 18.7 | 5.5 |
| 1 −2 3 | 3.9521 | 22.48 | 2 | 288.4 | 9.2 | 24.6 | 7.9 |
| 3 −1 0 | 3.8759 | 22.93 | 2 | 258.9 | 7.1 | 28.7 | 10.3 |
| 2 −3 1 | 3.8372 | 23.16 | 2 | 235.9 | 5.8 | 26.6 | 8.7 |
| 1 2 0 | 3.8274 | 23.22 | 2 | 324.9 | 10.9 | 35.6 | 15.4 |
| 1 2 −2 | 3.7539 | 23.68 | 2 | 422.7 | 17.7 | 47.6 | 26.6 |
| 3 −1 1 | 3.6414 | 24.43 | 2 | 643.7 | 38.4 | 74.6 | 61.5 |
| 2 −3 2 | 3.5779 | 24.87 | 2 | 360.7 | 11.6 | 39.6 | 16.7 |
| −2 3 1 | 3.5283 | 25.22 | 2 | 459.2 | 18.3 | 52.9 | 29.0 |
| −3 1 2 | 3.4990 | 25.44 | 2 | 361.4 | 11.1 | 40.9 | 17.1 |
| 1 2 1 | 3.4644 | 25.69 | 2 | 307.1 | 7.9 | 35.7 | 12.7 |
| 3 0 −1 | 3.4459 | 25.83 | 2 | 203.6 | 3.4 | 31.6 | 9.9 |
| 0 0 4 | 3.3806 | 26.34 | 2 | 732.0 | 42.4 | 91.6 | 80.2 |
| 0 3 0 | 3.3594 | 26.51 | 2 | 573.0 | 25.6 | 73.6 | 51.1 |
| 1 2 −3 | 3.3573 | 26.53 | 2 | 641.3 | 32.1 | 75.1 | 53.1 |
| 3 −3 1 | 3.3547 | 26.55 | 2 | 560.8 | 24.5 | 73.0 | 50.1 |
| −1 2 3 | 3.2700 | 27.25 | 2 | 523.1 | 20.2 | 52.8 | 25.0 |
| 3 0 −2 | 3.2684 | 27.26 | 2 | 515.8 | 19.6 | 67.5 | 40.8 |
| 3 −1 2 | 3.2410 | 27.50 | 2 | 929.0 | 62.3 | 106.6 | 100.0 |
| −2 2 3 | 3.2318 | 27.58 | 2 | 356.2 | 9.1 | 41.1 | 14.8 |
| 3 0 1 | 3.1907 | 27.94 | 2 | 725.9 | 36.8 | 76.5 | 50.0 |
| 3 −3 2 | 3.1405 | 28.40 | 2 | 505.6 | 17.2 | 66.3 | 36.4 |
| −2 3 2 | 3.1168 | 28.62 | 2 | 910.2 | 55.0 | 106.5 | 92.6 |
| 0 3 1 | 3.0867 | 28.90 | 2 | 421.6 | 11.6 | 57.4 | 26.4 |
| 0 3 −3 | 3.0833 | 28.94 | 2 | 1007.7 | 65.8 | 110.0 | 96.8 |
| −1 3 2 | 3.0420 | 29.34 | 2 | 298.0 | 5.6 | 36.2 | 10.2 |
| 1 2 2 | 3.0246 | 29.51 | 2 | 249.4 | 3.9 | 30.7 | 7.3 |
| −2 1 4 | 2.9892 | 29.87 | 2 | 427.8 | 11.1 | 43.3 | 14.1 |
| 3 0 −3 | 2.9624 | 30.14 | 2 | 507.4 | 15.3 | 68.8 | 35.0 |
| −3 3 2 | 2.9251 | 30.54 | 2 | 714.0 | 29.4 | 77.7 | 43.6 |
| 1 2 −4 | 2.9184 | 30.61 | 2 | 848.4 | 41.4 | 100.0 | 71.9 |
| 2 −4 0 | 2.9085 | 30.72 | 2 | 334.4 | 6.4 | 32.3 | 7.4 |
| 3 0 2 | 2.8672 | 31.17 | 2 | 927.5 | 47.5 | 103.8 | 74.9 |
| 3 −1 3 | 2.8180 | 31.73 | 2 | 348.1 | 6.4 | 44.1 | 13.1 |
| 2 −3 4 | 2.7595 | 32.42 | 2 | 318.2 | 5.1 | 40.2 | 10.5 |
| 0 3 −4 | 2.7462 | 32.58 | 2 | 631.9 | 20.1 | 69.7 | 31.1 |
| −2 3 3 | 2.7067 | 33.07 | 2 | 347.2 | 5.9 | 43.3 | 11.7 |
| 0 0 5 | 2.7045 | 33.10 | 2 | 331.9 | 5.3 | 47.7 | 14.1 |
| 1 1 4 | 2.6688 | 33.55 | 2 | 335.8 | 5.3 | 34.3 | 7.1 |
| 1 2 3 | 2.6149 | 34.26 | 2 | 520.2 | 12.2 | 62.5 | 22.7 |
| −3 3 3 | 2.5986 | 34.49 | 2 | 823.3 | 30.1 | 93.0 | 49.8 |
| 2 0 −5 | 2.5694 | 34.89 | 2 | 307.6 | 4.1 | 35.6 | 7.1 |
| 3 0 3 | 2.5319 | 35.42 | 2 | 476.1 | 9.5 | 51.3 | 14.4 |
| 3 −3 4 | 2.5057 | 35.81 | 2 | 392.5 | 6.3 | 41.9 | 9.4 |
| −2 4 2 | 2.5019 | 35.86 | 2 | 377.8 | 5.8 | 39.6 | 8.4 |
| 4 −2 3 | 2.4261 | 37.02 | 2 | 418.0 | 6.6 | 44.5 | 10.0 |
| 0 3 −5 | 2.4187 | 37.14 | 2 | 674.6 | 17.2 | 76.5 | 29.4 |
| 2 −3 5 | 2.3950 | 37.52 | 2 | 670.7 | 16.6 | 82.6 | 33.6 |
| −2 3 4 | 2.3506 | 38.26 | 2 | 321.1 | 3.6 | 39.3 | 7.3 |
| −3 1 5 | 2.3164 | 38.85 | 2 | 558.7 | 10.7 | 70.0 | 22.7 |
| −3 3 4 | 2.2927 | 39.26 | 2 | 427.2 | 6.1 | 47.5 | 10.2 |
| 4 1 −1 | 2.2733 | 39.61 | 2 | 372.7 | 4.5 | 55.7 | 13.9 |
| 1 2 4 | 2.2697 | 39.68 | 2 | 440.0 | 6.3 | 58.0 | 15.0 |
| 4 1 −2 | 2.2534 | 39.98 | 2 | 720.4 | 16.6 | 84.1 | 31.1 |
| 1 −5 1 | 2.2533 | 39.98 | 2 | 441.2 | 6.2 | 64.6 | 18.4 |
| 1 −5 2 | 2.2499 | 40.04 | 2 | 843.9 | 22.8 | 100.2 | 44.0 |
| 4 1 0 | 2.2305 | 40.41 | 2 | 528.4 | 8.7 | 59.7 | 15.4 |
| 5 −4 0 | 2.2240 | 40.53 | 2 | 759.5 | 17.9 | 89.9 | 34.7 |
| 3 −3 5 | 2.2107 | 40.78 | 2 | 430.2 | 5.7 | 48.5 | 10.0 |
| 5 −4 1 | 2.2096 | 40.80 | 2 | 254.0 | 2.0 | 40.6 | 7.0 |
| 1 −5 0 | 2.1965 | 41.06 | 2 | 554.9 | 9.3 | 63.5 | 16.9 |
| −5 4 1 | 2.1798 | 41.39 | 2 | 334.0 | 3.3 | 51.4 | 10.9 |
| 4 1 −3 | 2.1754 | 41.48 | 2 | 283.0 | 2.4 | 44.8 | 8.3 |
| −2 1 6 | 2.1359 | 42.28 | 2 | 376.9 | 4.0 | 42.1 | 7.1 |
| 0 3 4 | 2.1339 | 42.32 | 2 | 463.8 | 6.1 | 53.9 | 11.6 |
| 2 −2 6 | 2.1312 | 42.38 | 2 | 354.2 | 3.5 | 43.8 | 7.6 |
| −5 1 3 | 2.1095 | 42.83 | 2 | 390.6 | 4.2 | 42.2 | 6.9 |
| 3 −4 5 | 2.1018 | 43.00 | 2 | 362.5 | 3.6 | 44.0 | 7.5 |
| 2 −3 6 | 2.0930 | 43.19 | 2 | 460.3 | 5.7 | 62.5 | 15.0 |
| 3 0 −6 | 2.0388 | 44.40 | 2 | 706.9 | 12.7 | 86.9 | 27.6 |
| −3 1 6 | 2.0280 | 44.65 | 2 | 551.0 | 7.6 | 74.8 | 20.3 |
| 3 3 −2 | 2.0098 | 45.07 | 2 | 675.4 | 11.2 | 82.9 | 24.5 |
| 3 3 −1 | 2.0038 | 45.21 | 2 | 672.7 | 11.0 | 81.5 | 23.5 |
| 2 2 4 | 1.9944 | 45.44 | 2 | 492.4 | 5.8 | 58.9 | 12.2 |
| 1 2 5 | 1.9884 | 45.58 | 2 | 650.9 | 10.1 | 85.1 | 25.3 |
| 3 −6 1 | 1.9737 | 45.94 | 2 | 666.6 | 10.4 | 82.0 | 23.2 |
| 3 3 −3 | 1.9725 | 45.97 | 2 | 568.4 | 7.6 | 67.8 | 15.8 |
| 6 −3 0 | 1.9710 | 46.01 | 2 | 614.4 | 8.8 | 75.4 | 19.5 |
| 3 −6 2 | 1.9674 | 46.10 | 2 | 543.6 | 6.9 | 65.6 | 14.7 |
| 2 4 −1 | 1.9636 | 46.19 | 2 | 341.9 | 2.7 | 46.0 | 7.2 |
| −6 3 1 | 1.9621 | 46.23 | 2 | 551.9 | 7.0 | 66.4 | 15.0 |
| 3 −3 6 | 1.9577 | 46.34 | 2 | 737.8 | 12.5 | 93.2 | 29.5 |
| 1 1 6 | 1.9548 | 46.41 | 2 | 406.0 | 3.8 | 48.6 | 8.0 |
| 1 −5 5 | 1.9425 | 46.73 | 2 | 386.7 | 3.4 | 45.4 | 6.9 |
| 3 −6 0 | 1.9390 | 46.82 | 2 | 558.1 | 7.0 | 67.8 | 15.3 |
| 1 3 4 | 1.9334 | 46.96 | 2 | 386.1 | 3.3 | 50.3 | 8.4 |
| 4 −6 2 | 1.9186 | 47.34 | 2 | 422.4 | 3.9 | 55.4 | 10.0 |
| −6 3 2 | 1.9138 | 47.47 | 2 | 723.4 | 11.4 | 90.8 | 26.9 |
| 2 4 0 | 1.9137 | 47.47 | 2 | 525.9 | 6.0 | 70.2 | 16.0 |
| 2 0 −7 | 1.9126 | 47.50 | 2 | 435.9 | 4.1 | 55.8 | 10.1 |
| 0 3 5 | 1.8908 | 48.08 | 2 | 565.6 | 6.8 | 69.9 | 15.6 |
| 4 −6 3 | 1.8680 | 48.71 | 2 | 479.5 | 4.7 | 67.4 | 14.2 |
| −6 2 3 | 1.8406 | 49.48 | 2 | 438.4 | 3.8 | 60.0 | 10.9 |
| 2 4 1 | 1.8328 | 49.71 | 2 | 500.6 | 4.9 | 70.1 | 14.8 |
| −2 3 6 | 1.8174 | 50.16 | 2 | 333.7 | 2.1 | 49.0 | 7.1 |
| 3 0 −7 | 1.8117 | 50.32 | 2 | 417.9 | 3.3 | 50.6 | 7.6 |
| 4 −6 4 | 1.7890 | 51.01 | 2 | 495.1 | 4.5 | 66.0 | 12.6 |
| 6 −3 3 | 1.7788 | 51.32 | 2 | 324.5 | 1.9 | 52.8 | 8.0 |
| 3 3 2 | 1.7702 | 51.59 | 2 | 411.3 | 3.1 | 64.1 | 11.6 |
| −6 2 4 | 1.7495 | 52.24 | 2 | 411.7 | 3.0 | 57.5 | 9.2 |
| 3 −6 5 | 1.7435 | 52.44 | 2 | 399.5 | 2.8 | 63.7 | 11.2 |
| 0 1 −8 | 1.7386 | 52.60 | 2 | 397.5 | 2.7 | 53.3 | 7.8 |
| 6 0 −1 | 1.7291 | 52.91 | 2 | 355.7 | 2.2 | 58.4 | 9.3 |
| 6 −2 3 | 1.7258 | 53.02 | 2 | 376.5 | 2.4 | 50.8 | 7.0 |
| 0 6 −3 | 1.7191 | 53.24 | 2 | 347.2 | 2.0 | 57.3 | 8.8 |
| 1 −1 8 | 1.6918 | 54.17 | 2 | 468.0 | 3.5 | 63.2 | 10.5 |
| 0 0 8 | 1.6903 | 54.22 | 2 | 743.0 | 8.9 | 99.5 | 25.9 |
| 3 3 −6 | 1.6879 | 54.31 | 2 | 338.0 | 1.8 | 55.8 | 8.1 |
| 0 6 0 | 1.6797 | 54.59 | 2 | 453.7 | 3.3 | 57.1 | 8.4 |
| 2 4 −6 | 1.6787 | 54.63 | 2 | 491.1 | 3.8 | 71.3 | 13.1 |
| 6 −6 2 | 1.6773 | 54.68 | 2 | 428.1 | 2.9 | 55.2 | 7.8 |
| −3 6 3 | 1.6679 | 55.01 | 2 | 341.2 | 1.8 | 56.7 | 8.2 |
| 6 0 −4 | 1.6342 | 56.25 | 2 | 508.7 | 3.8 | 65.9 | 10.7 |
| 6 −6 3 | 1.6329 | 56.29 | 2 | 633.3 | 5.9 | 83.8 | 17.3 |
| 1 0 8 | 1.6260 | 56.55 | 2 | 484.6 | 3.4 | 66.8 | 10.9 |
| −6 3 5 | 1.6255 | 56.57 | 2 | 328.9 | 1.6 | 54.0 | 7.1 |
| 6 −2 4 | 1.6205 | 56.76 | 2 | 411.9 | 2.5 | 61.5 | 9.2 |
| 0 6 1 | 1.6187 | 56.83 | 2 | 490.0 | 3.5 | 63.9 | 9.9 |
| 5 −4 6 | 1.6178 | 56.87 | 2 | 481.5 | 3.4 | 63.2 | 9.7 |
| −6 6 2 | 1.6087 | 57.22 | 2 | 372.2 | 2.0 | 60.4 | 8.8 |
| 6 0 −5 | 1.5624 | 59.08 | 2 | 549.9 | 4.0 | 73.3 | 12.3 |
| −4 6 4 | 1.5584 | 59.25 | 2 | 487.4 | 3.1 | 72.6 | 12.0 |
| 0 6 2 | 1.5434 | 59.88 | 2 | 438.9 | 2.5 | 57.7 | 7.4 |
| 4 1 −8 | 1.4953 | 62.01 | 2 | 425.4 | 2.2 | 56.7 | 6.8 |
| 4 1 6 | 1.4499 | 64.18 | 2 | 440.3 | 2.1 | 60.6 | 7.4 |
| 6 0 4 | 1.4336 | 65.00 | 2 | 457.8 | 2.3 | 64.6 | 8.3 |
| 8 −5 2 | 1.4259 | 65.40 | 2 | 397.9 | 1.7 | 57.8 | 6.6 |
| 0 7 −5 | 1.4253 | 65.43 | 2 | 396.4 | 1.7 | 61.7 | 7.5 |
| 5 3 −5 | 1.4200 | 65.70 | 2 | 388.6 | 1.6 | 59.5 | 6.9 |
| −1 5 6 | 1.4158 | 65.92 | 2 | 482.8 | 2.4 | 67.7 | 8.9 |
| −6 6 5 | 1.3808 | 67.81 | 2 | 434.9 | 1.9 | 60.1 | 6.7 |
| 0 6 −8 | 1.3731 | 68.25 | 2 | 457.9 | 2.0 | 64.9 | 7.8 |

### Ordering F3-3

DFT's static cell, in P1, has a = 11.670, b = 11.728 and c = 13.830 Å, with α = 100.5°, β = 93.5° and γ = 119.0°. The thermal strain comes from the learned potential's phonons in twelve strained cells. To first order it is the elastic compliance times Σ E·γ/V, where E is a mode's energy with its zero-point part, γ its Grüneisen tensor and V the volume. At 300 K that gives 1.44%, 0.93% and 0.79% along a, b and c. The cell then has a = 11.839, b = 11.837 and c = 13.940 Å, with α = 100.9°, β = 92.7° and γ = 118.9°, which is 3.4% larger in volume. The fractional coordinates are left as DFT's.

#### Thermal motion

An atom of mass m has U = Σ E·e·e*/(m·ω²), averaged over the mesh's wave vectors and summed over the branches, where E is a mode's energy with its zero-point part and e the atom's part of its eigenvector. These come from the learned potential's harmonic phonons, on a mesh of 8×8×6. A finite mesh misses a little of the longest waves' motion. At 300 K the distinct sites have the following, in Å², with B = 8π²U for the mean.

| Element and Wyckoff letter | x | y | z | Least U | Middle | Greatest | Mean U | B |
| --- | --- | --- | --- | --- | --- | --- | --- | --- |
| Sb a | 0.3840 | 0.6459 | 0.0096 | 0.0269 | 0.0282 | 0.0350 | 0.0300 | 2.37 |
| I a | 0.1343 | 0.0256 | 0.1624 | 0.0310 | 0.0367 | 0.0774 | 0.0484 | 3.82 |
| I a | 0.6089 | 0.6604 | 0.6415 | 0.0203 | 0.0388 | 0.0561 | 0.0384 | 3.03 |
| I a | 0.9361 | 0.5947 | 0.1468 | 0.0287 | 0.0403 | 0.0605 | 0.0432 | 3.41 |
| I a | 0.9182 | 0.2985 | 0.6324 | 0.0225 | 0.0374 | 0.0421 | 0.0340 | 2.68 |
| I a | 0.9580 | 0.1313 | 0.8646 | 0.0297 | 0.0522 | 0.0811 | 0.0543 | 4.29 |
| I a | 0.9157 | 0.6320 | 0.6297 | 0.0205 | 0.0297 | 0.0421 | 0.0308 | 2.43 |
| I a | 0.8000 | 0.1613 | 0.1435 | 0.0264 | 0.0293 | 0.0538 | 0.0365 | 2.88 |
| I a | 0.2181 | 0.4393 | 0.1393 | 0.0272 | 0.0356 | 0.0834 | 0.0487 | 3.85 |
| I a | 0.0544 | 0.9899 | 0.3569 | 0.0211 | 0.0338 | 0.0500 | 0.0350 | 2.76 |
| I a | 0.6643 | 0.2512 | 0.8873 | 0.0224 | 0.0292 | 0.0558 | 0.0358 | 2.83 |
| I a | 0.2231 | 0.0087 | 0.9654 | 0.0313 | 0.0353 | 0.0854 | 0.0507 | 4.00 |
| I a | 0.1209 | 0.5651 | 0.8910 | 0.0272 | 0.0328 | 0.0671 | 0.0424 | 3.35 |
| I a | 0.9284 | 0.9630 | 0.5942 | 0.0198 | 0.0332 | 0.0483 | 0.0338 | 2.67 |
| I a | 0.6507 | 0.7380 | 0.1435 | 0.0237 | 0.0310 | 0.0728 | 0.0425 | 3.36 |
| I a | 0.5212 | 0.8404 | 0.8908 | 0.0237 | 0.0312 | 0.0649 | 0.0399 | 3.15 |
| I a | 0.5333 | 0.3279 | 0.1665 | 0.0279 | 0.0420 | 0.0541 | 0.0413 | 3.26 |
| I a | 0.8286 | 0.6855 | 0.8830 | 0.0313 | 0.0481 | 0.1098 | 0.0631 | 4.98 |
| I a | 0.3980 | 0.8836 | 0.1726 | 0.0265 | 0.0367 | 0.0562 | 0.0398 | 3.14 |
| I a | 0.4044 | 0.4332 | 0.8779 | 0.0242 | 0.0427 | 0.0726 | 0.0465 | 3.67 |
| I a | 0.2687 | 0.9659 | 0.6793 | 0.0242 | 0.0477 | 0.0536 | 0.0419 | 3.30 |
| I a | 0.2688 | 0.6403 | 0.6334 | 0.0191 | 0.0310 | 0.0654 | 0.0385 | 3.04 |
| I a | 0.7307 | 0.3337 | 0.4059 | 0.0203 | 0.0368 | 0.0512 | 0.0361 | 2.85 |
| I a | 0.4222 | 0.3657 | 0.4105 | 0.0194 | 0.0273 | 0.0456 | 0.0308 | 2.43 |
| I a | 0.0774 | 0.3338 | 0.3888 | 0.0192 | 0.0287 | 0.0484 | 0.0321 | 2.53 |
| I a | 0.4265 | 0.7078 | 0.4019 | 0.0223 | 0.0384 | 0.0579 | 0.0395 | 3.12 |
| I a | 0.7502 | 0.0206 | 0.3914 | 0.0193 | 0.0330 | 0.0381 | 0.0301 | 2.38 |
| I a | 0.7472 | 0.6595 | 0.3941 | 0.0199 | 0.0339 | 0.0418 | 0.0319 | 2.52 |
| I a | 0.4005 | 0.0300 | 0.4397 | 0.0209 | 0.0341 | 0.0530 | 0.0360 | 2.84 |
| I a | 0.2347 | 0.2727 | 0.6038 | 0.0196 | 0.0343 | 0.0601 | 0.0380 | 3.00 |
| I a | 0.5908 | 0.9727 | 0.6423 | 0.0194 | 0.0373 | 0.0384 | 0.0317 | 2.50 |
| I a | 0.5869 | 0.3303 | 0.6443 | 0.0186 | 0.0319 | 0.0425 | 0.0310 | 2.45 |
| I a | 0.0975 | 0.6945 | 0.4230 | 0.0212 | 0.0370 | 0.0596 | 0.0392 | 3.10 |
| W a | 0.6686 | 0.5006 | 0.5209 | 0.0194 | 0.0205 | 0.0295 | 0.0231 | 1.83 |
| W a | 0.3418 | 0.8373 | 0.5335 | 0.0179 | 0.0252 | 0.0317 | 0.0249 | 1.97 |
| W a | 0.9897 | 0.1659 | 0.5064 | 0.0174 | 0.0233 | 0.0270 | 0.0226 | 1.78 |
| Bi a | 0.9596 | 0.3456 | 0.0089 | 0.0284 | 0.0326 | 0.0377 | 0.0329 | 2.60 |
| Bi a | 0.5131 | 0.0797 | 0.0428 | 0.0281 | 0.0298 | 0.0439 | 0.0339 | 2.68 |
| Bi a | 0.6859 | 0.5231 | 0.0154 | 0.0285 | 0.0317 | 0.0377 | 0.0326 | 2.57 |

| T (K) | Mean U of Sb | Mean U of I | Mean U of W | Mean U of Bi |
| --- | --- | --- | --- | --- |
| 0 | 0.0022 | 0.0027 | 0.0015 | 0.0019 |
| 100 | 0.0103 | 0.0134 | 0.0080 | 0.0112 |
| 200 | 0.0201 | 0.0264 | 0.0158 | 0.0221 |
| 300 | 0.0300 | 0.0394 | 0.0236 | 0.0331 |
| 400 | 0.0400 | 0.0525 | 0.0314 | 0.0441 |
| 600 | 0.0599 | 0.0787 | 0.0470 | 0.0662 |
| 900 | 0.0898 | 0.1180 | 0.0705 | 0.0992 |

#### The strongest X-ray line, worked through

For 0 0 2, d = 6.7537 Å, so 2θ = 13.10° and sin θ/λ = 0.0740 per Å. Each element's sum is over its atoms in the calculated cell of 39, and holds their phases and thermal factors.

| Element | f (electrons) | Sum, real part | Imaginary part |
| --- | --- | --- | --- |
| Sb | 48.77 | 0.981 | 0.119 |
| I | 50.73 | 0.950 | 0.494 |
| W | 71.52 | 2.840 | 0.739 |
| Bi | 80.34 | 2.798 | 0.805 |

Adding f times each sum gives |F| = 544.5 electrons. The line's strength is |F|² times the number of equivalent reflections, 2, times the Lorentz and polarisation factor (1 + cos²2θ)/(sin²θ·cos θ) = 150.8. Neutrons have the same form without the factor 1 + cos²2θ.

#### Lines

From 2θ = 3.1° to 70°, 657 distinct reflections reach 1% of the strongest for X-rays or for neutrons. These are the 150 strongest. Reflections that overlap are listed apart.

| h k l | d (Å) | 2θ (°) | Equivalents | X-ray F (electrons) | X-ray strength (strongest = 100) | Neutron F (fm) | Neutron strength (strongest = 100) |
| --- | --- | --- | --- | --- | --- | --- | --- |
| 0 0 1 | 13.5075 | 6.54 | 2 | 125.0 | 21.4 | 4.5 | 3.0 |
| 1 0 0 | 10.2308 | 8.64 | 2 | 123.9 | 12.0 | 12.7 | 13.6 |
| 1 −1 0 | 10.1565 | 8.70 | 2 | 92.4 | 6.6 | 9.5 | 7.6 |
| 0 1 0 | 10.0551 | 8.79 | 2 | 85.8 | 5.6 | 9.1 | 6.7 |
| 1 −1 1 | 8.4720 | 10.43 | 2 | 120.6 | 7.8 | 12.8 | 9.6 |
| 0 1 1 | 7.2648 | 12.17 | 2 | 144.4 | 8.2 | 14.9 | 9.5 |
| 0 0 2 | 6.7537 | 13.10 | 2 | 544.5 | 100.0 | 50.1 | 93.1 |
| 2 −1 0 | 5.9126 | 14.97 | 2 | 326.8 | 27.4 | 27.1 | 20.9 |
| 1 −1 2 | 5.8588 | 15.11 | 2 | 145.9 | 5.4 | 15.1 | 6.4 |
| 1 1 0 | 5.8526 | 15.13 | 2 | 351.4 | 31.1 | 30.0 | 25.1 |
| 1 −2 0 | 5.8108 | 15.24 | 2 | 211.4 | 11.1 | 15.9 | 7.0 |
| 1 −2 1 | 5.7469 | 15.41 | 2 | 342.3 | 28.4 | 29.7 | 23.8 |
| 2 −2 0 | 5.0783 | 17.45 | 2 | 203.2 | 7.8 | 21.7 | 10.0 |
| 1 1 −2 | 5.0443 | 17.57 | 2 | 350.5 | 22.8 | 30.7 | 19.6 |
| −1 2 1 | 5.0053 | 17.71 | 2 | 331.3 | 20.0 | 28.9 | 17.1 |
| −2 1 2 | 4.5479 | 19.50 | 2 | 263.0 | 10.3 | 20.8 | 7.4 |
| 0 2 1 | 4.3771 | 20.27 | 2 | 186.8 | 4.8 | 21.1 | 7.0 |
| 2 −1 2 | 4.3557 | 20.37 | 2 | 280.3 | 10.7 | 23.1 | 8.3 |
| 1 −2 3 | 3.9378 | 22.56 | 2 | 238.9 | 6.3 | 20.2 | 5.2 |
| 3 −1 0 | 3.8742 | 22.94 | 2 | 253.7 | 6.9 | 28.1 | 9.8 |
| 2 −3 1 | 3.8306 | 23.20 | 2 | 240.9 | 6.0 | 27.2 | 9.0 |
| 1 2 0 | 3.8175 | 23.28 | 2 | 321.0 | 10.7 | 35.2 | 14.9 |
| 1 −3 0 | 3.7982 | 23.40 | 2 | 229.6 | 5.4 | 25.6 | 7.8 |
| 1 2 −2 | 3.7379 | 23.79 | 2 | 429.0 | 18.2 | 48.4 | 27.1 |
| 3 −1 1 | 3.6387 | 24.44 | 2 | 641.5 | 38.4 | 74.3 | 60.6 |
| 2 −3 2 | 3.5685 | 24.93 | 2 | 360.5 | 11.6 | 39.6 | 16.5 |
| −2 3 1 | 3.5296 | 25.21 | 2 | 453.1 | 18.0 | 52.1 | 28.1 |
| −3 1 2 | 3.4985 | 25.44 | 2 | 362.8 | 11.3 | 41.1 | 17.1 |
| 1 2 1 | 3.4589 | 25.74 | 2 | 314.1 | 8.3 | 36.4 | 13.2 |
| 3 0 −1 | 3.4408 | 25.87 | 2 | 216.8 | 3.9 | 33.1 | 10.8 |
| 0 0 4 | 3.3769 | 26.37 | 2 | 731.5 | 42.6 | 91.6 | 79.4 |
| 3 −3 1 | 3.3520 | 26.57 | 2 | 614.3 | 29.6 | 78.4 | 57.4 |
| 0 3 0 | 3.3517 | 26.57 | 2 | 512.4 | 20.6 | 67.5 | 42.6 |
| 1 2 −3 | 3.3428 | 26.65 | 2 | 638.1 | 31.7 | 74.8 | 51.9 |
| 1 −1 4 | 3.2894 | 27.09 | 2 | 219.3 | 3.6 | 26.5 | 6.3 |
| 1 1 −4 | 3.2746 | 27.21 | 2 | 310.7 | 7.2 | 30.6 | 8.4 |
| −1 2 3 | 3.2721 | 27.23 | 2 | 467.2 | 16.2 | 47.4 | 20.0 |
| 3 0 −2 | 3.2632 | 27.31 | 2 | 503.5 | 18.7 | 66.3 | 39.0 |
| 3 −1 2 | 3.2377 | 27.53 | 2 | 932.5 | 63.2 | 107.0 | 100.0 |
| −2 2 3 | 3.2349 | 27.55 | 2 | 360.2 | 9.4 | 41.6 | 15.1 |
| 3 0 1 | 3.1868 | 27.98 | 2 | 713.2 | 35.7 | 75.2 | 47.8 |
| 0 2 −4 | 3.1838 | 28.00 | 2 | 230.8 | 3.7 | 28.0 | 6.6 |
| 3 −3 2 | 3.1355 | 28.44 | 2 | 455.7 | 14.1 | 61.3 | 30.9 |
| −2 3 2 | 3.1193 | 28.59 | 2 | 909.9 | 55.5 | 106.5 | 92.2 |
| 0 3 1 | 3.0828 | 28.94 | 2 | 477.4 | 14.9 | 63.0 | 31.5 |
| 0 3 −3 | 3.0691 | 29.07 | 2 | 963.1 | 60.0 | 105.9 | 88.2 |
| −1 3 2 | 3.0425 | 29.33 | 2 | 327.0 | 6.8 | 39.0 | 11.8 |
| 1 2 2 | 3.0219 | 29.54 | 2 | 240.7 | 3.6 | 29.8 | 6.8 |
| −2 1 4 | 2.9889 | 29.87 | 2 | 479.4 | 14.0 | 48.6 | 17.6 |
| 3 0 −3 | 2.9577 | 30.19 | 2 | 517.5 | 16.0 | 69.8 | 35.7 |
| −3 3 2 | 2.9282 | 30.50 | 2 | 736.7 | 31.7 | 79.7 | 45.7 |
| 1 2 −4 | 2.9065 | 30.74 | 2 | 838.0 | 40.3 | 99.0 | 69.4 |
| 2 −4 0 | 2.9054 | 30.75 | 2 | 321.8 | 5.9 | 30.6 | 6.6 |
| 3 0 2 | 2.8641 | 31.20 | 2 | 936.8 | 48.8 | 104.8 | 75.7 |
| 3 −1 3 | 2.8147 | 31.77 | 2 | 354.2 | 6.7 | 44.8 | 13.4 |
| 2 −3 4 | 2.7505 | 32.53 | 2 | 324.1 | 5.3 | 40.9 | 10.7 |
| 0 3 −4 | 2.7338 | 32.73 | 2 | 657.6 | 21.7 | 71.9 | 32.5 |
| −2 3 3 | 2.7092 | 33.04 | 2 | 360.9 | 6.4 | 44.9 | 12.5 |
| 0 0 5 | 2.7015 | 33.13 | 2 | 327.4 | 5.2 | 47.2 | 13.7 |
| 1 1 4 | 2.6676 | 33.57 | 2 | 332.9 | 5.3 | 33.5 | 6.7 |
| 1 2 3 | 2.6136 | 34.28 | 2 | 518.2 | 12.2 | 62.3 | 22.4 |
| −3 3 3 | 2.6015 | 34.45 | 2 | 802.3 | 28.9 | 91.1 | 47.6 |
| 3 0 3 | 2.5293 | 35.46 | 2 | 466.8 | 9.2 | 50.2 | 13.7 |
| −2 4 2 | 2.5027 | 35.85 | 2 | 382.5 | 6.0 | 40.0 | 8.5 |
| 3 −3 4 | 2.4998 | 35.90 | 2 | 413.7 | 7.0 | 43.7 | 10.1 |
| 4 −2 3 | 2.4233 | 37.07 | 2 | 391.6 | 5.9 | 42.3 | 9.0 |
| 0 3 −5 | 2.4084 | 37.31 | 2 | 635.9 | 15.2 | 72.8 | 26.2 |
| 2 −3 5 | 2.3874 | 37.65 | 2 | 670.9 | 16.6 | 82.7 | 33.3 |
| −2 3 4 | 2.3527 | 38.22 | 2 | 330.5 | 3.9 | 40.5 | 7.8 |
| −3 1 5 | 2.3154 | 38.86 | 2 | 553.1 | 10.5 | 69.4 | 22.2 |
| −3 3 4 | 2.2950 | 39.22 | 2 | 444.9 | 6.7 | 49.1 | 10.9 |
| 1 2 4 | 2.2689 | 39.69 | 2 | 446.6 | 6.6 | 58.8 | 15.3 |
| 4 1 −1 | 2.2685 | 39.70 | 2 | 372.9 | 4.6 | 55.8 | 13.8 |
| 4 1 −2 | 2.2481 | 40.08 | 2 | 713.4 | 16.4 | 83.5 | 30.3 |
| 1 −5 1 | 2.2473 | 40.09 | 2 | 437.6 | 6.2 | 64.2 | 17.9 |
| 1 −5 2 | 2.2422 | 40.19 | 2 | 828.8 | 22.0 | 98.5 | 42.0 |
| 4 1 0 | 2.2263 | 40.49 | 2 | 534.0 | 9.0 | 60.7 | 15.7 |
| 5 −4 0 | 2.2245 | 40.52 | 2 | 762.1 | 18.2 | 90.3 | 34.8 |
| 5 −4 1 | 2.2090 | 40.82 | 2 | 249.2 | 1.9 | 39.9 | 6.7 |
| 3 −3 5 | 2.2052 | 40.89 | 2 | 415.6 | 5.3 | 47.6 | 9.5 |
| 1 −5 0 | 2.1923 | 41.14 | 2 | 568.2 | 9.8 | 65.4 | 17.8 |
| −5 4 1 | 2.1811 | 41.36 | 2 | 333.2 | 3.3 | 51.2 | 10.8 |
| 4 1 −3 | 2.1700 | 41.58 | 2 | 252.7 | 1.9 | 41.1 | 6.9 |
| −2 1 6 | 2.1350 | 42.30 | 2 | 419.8 | 5.0 | 46.6 | 8.6 |
| 0 3 4 | 2.1339 | 42.32 | 2 | 493.8 | 6.9 | 56.7 | 12.7 |
| 2 −2 6 | 2.1263 | 42.48 | 2 | 366.2 | 3.8 | 45.2 | 8.0 |
| 2 −3 6 | 2.0866 | 43.33 | 2 | 462.5 | 5.8 | 62.8 | 15.0 |
| 3 0 −6 | 2.0357 | 44.47 | 2 | 720.8 | 13.2 | 88.4 | 28.3 |
| −3 1 6 | 2.0269 | 44.67 | 2 | 552.6 | 7.7 | 75.0 | 20.2 |
| 3 3 −2 | 2.0031 | 45.23 | 2 | 710.8 | 12.4 | 86.7 | 26.4 |
| 3 3 −1 | 1.9980 | 45.35 | 2 | 647.4 | 10.2 | 79.1 | 21.9 |
| 2 2 4 | 1.9931 | 45.47 | 2 | 506.8 | 6.2 | 60.1 | 12.6 |
| 1 2 5 | 1.9879 | 45.60 | 2 | 665.4 | 10.7 | 87.2 | 26.3 |
| 6 −3 0 | 1.9709 | 46.01 | 2 | 611.9 | 8.8 | 74.8 | 19.1 |
| 3 −6 1 | 1.9704 | 46.03 | 2 | 650.7 | 10.0 | 80.5 | 22.1 |
| 3 3 −3 | 1.9653 | 46.15 | 2 | 533.5 | 6.7 | 64.0 | 13.9 |
| 3 −6 2 | 1.9628 | 46.21 | 2 | 550.1 | 7.1 | 66.1 | 14.8 |
| −6 3 1 | 1.9625 | 46.22 | 2 | 560.5 | 7.3 | 67.8 | 15.5 |
| 2 4 −1 | 1.9575 | 46.35 | 2 | 319.8 | 2.4 | 43.2 | 6.3 |
| 1 1 6 | 1.9538 | 46.44 | 2 | 409.2 | 3.9 | 48.7 | 8.0 |
| 3 −3 6 | 1.9529 | 46.46 | 2 | 756.6 | 13.2 | 94.8 | 30.1 |
| 3 −6 0 | 1.9369 | 46.87 | 2 | 575.1 | 7.5 | 69.6 | 16.0 |
| 1 −5 5 | 1.9340 | 46.94 | 2 | 390.1 | 3.4 | 45.8 | 6.9 |
| 1 3 4 | 1.9325 | 46.98 | 2 | 387.7 | 3.4 | 50.5 | 8.4 |
| 4 −6 2 | 1.9153 | 47.43 | 2 | 428.2 | 4.0 | 56.2 | 10.3 |
| −6 3 2 | 1.9145 | 47.45 | 2 | 717.9 | 11.3 | 89.8 | 26.1 |
| 2 0 −7 | 1.9100 | 47.57 | 2 | 397.6 | 3.5 | 52.0 | 8.7 |
| 2 4 0 | 1.9088 | 47.60 | 2 | 512.4 | 5.7 | 68.6 | 15.2 |
| 0 3 5 | 1.8909 | 48.08 | 2 | 527.8 | 5.9 | 65.9 | 13.8 |
| 4 −6 3 | 1.8638 | 48.82 | 2 | 475.6 | 4.7 | 67.0 | 13.8 |
| −6 2 3 | 1.8403 | 49.49 | 2 | 433.5 | 3.8 | 59.4 | 10.6 |
| 2 4 1 | 1.8290 | 49.81 | 2 | 506.1 | 5.0 | 71.0 | 15.0 |
| −2 3 6 | 1.8185 | 50.12 | 2 | 331.8 | 2.1 | 48.7 | 7.0 |
| 3 0 −7 | 1.8091 | 50.40 | 2 | 395.5 | 3.0 | 48.0 | 6.7 |
| 4 −6 4 | 1.7842 | 51.15 | 2 | 487.0 | 4.4 | 65.1 | 12.1 |
| 6 −3 3 | 1.7773 | 51.37 | 2 | 345.1 | 2.2 | 55.1 | 8.6 |
| 3 3 2 | 1.7674 | 51.68 | 2 | 383.2 | 2.7 | 60.8 | 10.4 |
| −6 2 4 | 1.7493 | 52.25 | 2 | 413.1 | 3.0 | 57.8 | 9.2 |
| 3 −6 5 | 1.7374 | 52.64 | 2 | 415.1 | 3.0 | 65.7 | 11.8 |
| 0 1 −8 | 1.7354 | 52.70 | 2 | 395.0 | 2.7 | 52.6 | 7.5 |
| 6 0 −1 | 1.7267 | 52.99 | 2 | 381.3 | 2.5 | 61.3 | 10.1 |
| 6 −2 3 | 1.7242 | 53.07 | 2 | 381.8 | 2.5 | 51.6 | 7.1 |
| 0 6 −3 | 1.7124 | 53.47 | 2 | 345.1 | 2.0 | 57.4 | 8.8 |
| 1 −1 8 | 1.6890 | 54.27 | 2 | 433.6 | 3.0 | 59.9 | 9.3 |
| 0 0 8 | 1.6884 | 54.29 | 2 | 751.9 | 9.2 | 100.7 | 26.3 |
| 3 3 −6 | 1.6814 | 54.53 | 2 | 303.8 | 1.5 | 51.5 | 6.8 |
| 6 −6 2 | 1.6760 | 54.72 | 2 | 466.4 | 3.5 | 59.4 | 9.0 |
| 0 6 0 | 1.6759 | 54.73 | 2 | 451.8 | 3.2 | 57.0 | 8.3 |
| 2 4 −6 | 1.6714 | 54.89 | 2 | 485.5 | 3.7 | 70.8 | 12.8 |
| −3 6 3 | 1.6684 | 54.99 | 2 | 377.3 | 2.2 | 61.1 | 9.5 |
| 6 0 −4 | 1.6316 | 56.34 | 2 | 534.7 | 4.3 | 68.8 | 11.6 |
| 6 −6 3 | 1.6309 | 56.37 | 2 | 587.1 | 5.1 | 78.4 | 15.0 |
| −6 3 5 | 1.6263 | 56.55 | 2 | 350.9 | 1.8 | 56.4 | 7.7 |
| 1 0 8 | 1.6244 | 56.62 | 2 | 509.8 | 3.8 | 69.4 | 11.7 |
| 6 −2 4 | 1.6189 | 56.83 | 2 | 419.3 | 2.6 | 62.5 | 9.4 |
| 0 6 1 | 1.6159 | 56.94 | 2 | 500.9 | 3.6 | 65.4 | 10.3 |
| 5 −4 6 | 1.6146 | 56.99 | 2 | 487.9 | 3.5 | 64.1 | 9.8 |
| −6 6 2 | 1.6099 | 57.17 | 2 | 326.4 | 1.5 | 54.4 | 7.1 |
| 5 2 −4 | 1.6047 | 57.37 | 2 | 408.9 | 2.4 | 51.7 | 6.4 |
| 6 −6 4 | 1.5678 | 58.86 | 2 | 409.5 | 2.3 | 53.4 | 6.5 |
| 6 0 −5 | 1.5599 | 59.18 | 2 | 512.0 | 3.5 | 68.8 | 10.7 |
| −4 6 4 | 1.5596 | 59.19 | 2 | 492.8 | 3.2 | 73.3 | 12.2 |
| 0 6 2 | 1.5414 | 59.97 | 2 | 428.1 | 2.4 | 56.2 | 7.0 |
| 4 1 −8 | 1.4919 | 62.17 | 2 | 416.9 | 2.1 | 55.7 | 6.5 |
| 4 1 6 | 1.4486 | 64.25 | 2 | 450.7 | 2.3 | 62.2 | 7.7 |
| 6 0 4 | 1.4320 | 65.08 | 2 | 474.6 | 2.4 | 66.5 | 8.7 |
| 8 −5 2 | 1.4254 | 65.42 | 2 | 395.8 | 1.7 | 57.5 | 6.5 |
| 0 7 −5 | 1.4192 | 65.75 | 2 | 375.0 | 1.5 | 58.9 | 6.7 |
| −1 5 6 | 1.4161 | 65.91 | 2 | 492.1 | 2.5 | 69.1 | 9.2 |
| 0 6 −8 | 1.3669 | 68.60 | 2 | 455.5 | 2.0 | 64.8 | 7.7 |

### Limits

As a test, six supercells were drawn from the harmonic phonons' own distribution of displacements, with zero-point motion. This is the rms force that the harmonic constants miss in them, as a share of the whole, at the first of 100, 300 and 600 K where it passes 40%. The test's supercell is smaller than the phonons', and has harmonic constants of its own. A large share need not shift an element's mean frequency much.

| T (K) | All atoms of ordering F3-1 | Sb | I | W | Bi |
| --- | --- | --- | --- | --- | --- |
| 300 | 44% | 30% | 43% | 47% | 40% |

| T (K) | All atoms of ordering F3-3 | Sb | I | W | Bi |
| --- | --- | --- | --- | --- | --- |
| 300 | 38% | 39% | 37% | 41% | 35% |
| 600 | 53% | 53% | 52% | 55% | 57% |

Texture, absorption, anomalous scattering and diffuse scattering are left out. Each ordering is periodic, so lines that come only from its order would be weaker, broader or absent in a disordered sample. With the force constants interpolated between the supercell's own wave vectors, ordering F3-1 has imaginary modes down to 0.17i THz, which are left out of any sum that meets them. At q = (0, 0, 1/2) in the conventional cell's reciprocal axes, interpolation gives 0.17i THz, and a supercell that holds that wave vector gives 0.21 THz. So that mode is an artefact of the interpolation. With the force constants interpolated between the supercell's own wave vectors, ordering F3-3 has imaginary modes down to 0.17i THz, which are left out of any sum that meets them. At q = (0, 0, 1/2) in the conventional cell's reciprocal axes, interpolation gives 0.17i THz, and a supercell that holds that wave vector gives 0.20 THz. So that mode is an artefact of the interpolation. In ordering F3-1 44% of the rms force at 300 K isn't harmonic, so its values at that temperature and above are rough. In ordering F3-3 53% of the rms force at 600 K isn't harmonic, so its values at that temperature and above are rough. For W in ordering F3-3 41% of the rms force isn't harmonic at 300 K, so that element's motion is rough from there. No separate long-range electric term is added to the phonons, so the splitting of longitudinal from transverse optical modes is missing at Γ and rough near it.



Further known sources of error: the form of the fit or interpolation.

## Local structure and the atoms' vibrations of polymorph F3

The phonons here are calculated in the learned interatomic potential that was used for the structure search.

Total scattering and X-ray absorption fine structure see distances between atoms, blurred by vibration. Neighbours tend to move together, so the blur is less than their separate motions would give. For two atoms joined by the unit vector d, the mean square relative displacement is σ² = d·U₁·d + d·U₂·d − 2⟨(d·u₁)(d·u₂)⟩, where U is an atom's own mean square displacement and the last term is summed over all the phonons with their phases.

Polymorph F3 is an ensemble of orderings. This covers ordering F3-1 (P1, 39 atoms) and ordering F3-3 (P1, 39 atoms), which stand for 90% and 8% of its weight at 300 K, each for itself and for any uncalculated orderings that are assigned to it.

### Ordering F3-1

The phonons are the learned potential's, from a supercell of 1092 atoms and a mesh of 8×8×6 wave vectors. Distances are those of its static structure, with no thermal expansion.

#### Near contacts

Each row is a set of contacts that symmetry makes equal, in the first shell of its two elements. Two elements are listed if their shortest distance is within 1.25 times the larger of their nearest-neighbour distances. A shell ends at the widest gap in their distances that begins within 1.35 times the shortest. σ² is in Å². The last column is the share of the two atoms' separate motion at 300 K that their moving together removes.

| Pair | Length (Å) | In the primitive cell | σ² at 20 K | σ² at 100 K | σ² at 200 K | σ² at 300 K | σ² at 450 K | σ² at 600 K | Correlation |
| --- | --- | --- | --- | --- | --- | --- | --- | --- | --- |
| Sb–I | 2.748 | 1 | 0.0015 | 0.0019 | 0.0028 | 0.0040 | 0.0058 | 0.0077 | 94% |
| Sb–I | 2.849 | 1 | 0.0020 | 0.0028 | 0.0047 | 0.0068 | 0.0100 | 0.0132 | 89% |
| Sb–I | 2.885 | 1 | 0.0021 | 0.0033 | 0.0058 | 0.0084 | 0.0124 | 0.0165 | 84% |
| Sb–I | 3.233 | 1 | 0.0036 | 0.0082 | 0.0155 | 0.0229 | 0.0342 | 0.0456 | 61% |
| Sb–I | 3.272 | 1 | 0.0036 | 0.0080 | 0.0151 | 0.0223 | 0.0333 | 0.0443 | 67% |
| Sb–I | 3.399 | 1 | 0.0037 | 0.0084 | 0.0159 | 0.0236 | 0.0353 | 0.0470 | 69% |
| I–I | 2.879 | 1 | 0.0029 | 0.0064 | 0.0120 | 0.0177 | 0.0264 | 0.0351 | 82% |
| I–I | 3.003 | 1 | 0.0038 | 0.0099 | 0.0189 | 0.0282 | 0.0421 | 0.0560 | 71% |
| W–I | 2.590 | 1 | 0.0013 | 0.0016 | 0.0024 | 0.0034 | 0.0050 | 0.0066 | 93% |
| W–I | 2.633 | 1 | 0.0014 | 0.0018 | 0.0029 | 0.0041 | 0.0060 | 0.0080 | 90% |
| W–I | 2.647 | 1 | 0.0014 | 0.0018 | 0.0029 | 0.0041 | 0.0060 | 0.0079 | 90% |
| W–I | 2.649 | 1 | 0.0014 | 0.0018 | 0.0029 | 0.0041 | 0.0060 | 0.0080 | 91% |
| W–I | 2.651 | 1 | 0.0015 | 0.0019 | 0.0032 | 0.0045 | 0.0067 | 0.0088 | 89% |
| W–I | 2.663 | 1 | 0.0015 | 0.0021 | 0.0035 | 0.0050 | 0.0073 | 0.0097 | 88% |
| W–I | 2.664 | 1 | 0.0015 | 0.0019 | 0.0031 | 0.0045 | 0.0066 | 0.0087 | 89% |
| W–I | 2.667 | 1 | 0.0015 | 0.0020 | 0.0033 | 0.0047 | 0.0069 | 0.0091 | 88% |
| W–I | 2.673 | 1 | 0.0016 | 0.0022 | 0.0037 | 0.0054 | 0.0080 | 0.0105 | 88% |
| W–I | 2.678 | 1 | 0.0015 | 0.0020 | 0.0034 | 0.0048 | 0.0071 | 0.0094 | 89% |
| W–I | 2.678 | 1 | 0.0017 | 0.0025 | 0.0042 | 0.0061 | 0.0090 | 0.0119 | 87% |
| W–I | 2.692 | 1 | 0.0016 | 0.0024 | 0.0040 | 0.0058 | 0.0086 | 0.0114 | 87% |
| W–I | 2.695 | 1 | 0.0016 | 0.0024 | 0.0040 | 0.0058 | 0.0085 | 0.0113 | 86% |
| W–I | 2.696 | 1 | 0.0017 | 0.0025 | 0.0042 | 0.0061 | 0.0089 | 0.0118 | 88% |
| W–I | 2.703 | 1 | 0.0017 | 0.0026 | 0.0045 | 0.0066 | 0.0097 | 0.0129 | 86% |
| W–I | 2.711 | 1 | 0.0017 | 0.0026 | 0.0044 | 0.0063 | 0.0093 | 0.0124 | 84% |
| W–I | 2.721 | 1 | 0.0018 | 0.0026 | 0.0045 | 0.0065 | 0.0096 | 0.0128 | 88% |
| W–I | 2.928 | 1 | 0.0024 | 0.0046 | 0.0084 | 0.0123 | 0.0183 | 0.0244 | 74% |
| Bi–I | 2.863 | 1 | 0.0015 | 0.0021 | 0.0034 | 0.0049 | 0.0073 | 0.0096 | 92% |
| Bi–I | 2.924 | 1 | 0.0018 | 0.0028 | 0.0048 | 0.0071 | 0.0105 | 0.0139 | 89% |
| Bi–I | 2.949 | 1 | 0.0019 | 0.0030 | 0.0052 | 0.0076 | 0.0113 | 0.0150 | 87% |
| Bi–I | 2.970 | 1 | 0.0019 | 0.0031 | 0.0054 | 0.0079 | 0.0116 | 0.0155 | 86% |
| Bi–I | 2.986 | 1 | 0.0020 | 0.0033 | 0.0059 | 0.0086 | 0.0127 | 0.0169 | 87% |
| Bi–I | 3.009 | 1 | 0.0021 | 0.0038 | 0.0068 | 0.0100 | 0.0149 | 0.0198 | 83% |
| Bi–I | 3.019 | 1 | 0.0022 | 0.0041 | 0.0076 | 0.0111 | 0.0166 | 0.0220 | 83% |
| Bi–I | 3.081 | 1 | 0.0026 | 0.0055 | 0.0103 | 0.0153 | 0.0228 | 0.0304 | 75% |
| Bi–I | 3.087 | 1 | 0.0028 | 0.0066 | 0.0125 | 0.0186 | 0.0277 | 0.0369 | 73% |
| Bi–I | 3.145 | 1 | 0.0028 | 0.0065 | 0.0122 | 0.0181 | 0.0269 | 0.0359 | 72% |
| Bi–I | 3.178 | 1 | 0.0035 | 0.0092 | 0.0176 | 0.0263 | 0.0392 | 0.0523 | 64% |
| Bi–I | 3.187 | 1 | 0.0029 | 0.0064 | 0.0120 | 0.0178 | 0.0266 | 0.0354 | 73% |
| Bi–I | 3.196 | 1 | 0.0028 | 0.0061 | 0.0116 | 0.0171 | 0.0255 | 0.0340 | 73% |
| Bi–I | 3.219 | 1 | 0.0029 | 0.0063 | 0.0118 | 0.0176 | 0.0262 | 0.0349 | 75% |
| Bi–I | 3.225 | 1 | 0.0028 | 0.0059 | 0.0111 | 0.0164 | 0.0244 | 0.0325 | 73% |
| Bi–I | 3.228 | 1 | 0.0028 | 0.0057 | 0.0107 | 0.0159 | 0.0237 | 0.0316 | 72% |
| Bi–I | 3.249 | 1 | 0.0028 | 0.0058 | 0.0108 | 0.0160 | 0.0239 | 0.0318 | 76% |
| Bi–I | 3.414 | 1 | 0.0032 | 0.0075 | 0.0143 | 0.0213 | 0.0318 | 0.0423 | 67% |

Where a shell is narrow, a measurement sees its thermal σ² and the static variance of its lengths added together. By kind, and split at any gap of over 0.2 Å, these are:

| Pair | Contacts in the primitive cell | Mean length (Å) | Static variance (Å²) | Thermal σ² at 20 K (Å²) | At 300 K | Range of lengths (Å) | Range of σ² at 300 K |
| --- | --- | --- | --- | --- | --- | --- | --- |
| Sb–I from 2.75 Å | 3 | 2.827 | 0.0034 | 0.0019 | 0.0064 | 2.748 to 2.885 | 0.0040 to 0.0084 |
| Sb–I from 3.23 Å | 3 | 3.301 | 0.0050 | 0.0036 | 0.0230 | 3.233 to 3.399 | 0.0223 to 0.0236 |
| I–I | 2 | 2.941 | 0.0038 | 0.0034 | 0.0229 | 2.879 to 3.003 | 0.0177 to 0.0282 |
| W–I from 2.59 Å | 17 | 2.671 | 0.0010 | 0.0015 | 0.0052 | 2.590 to 2.721 | 0.0034 to 0.0066 |
| W–I from 2.93 Å | 1 | 2.928 | 0.0000 | 0.0024 | 0.0123 | 2.928 to 2.928 | 0.0123 to 0.0123 |
| Bi–I | 18 | 3.107 | 0.0192 | 0.0025 | 0.0143 | 2.863 to 3.414 | 0.0049 to 0.0263 |

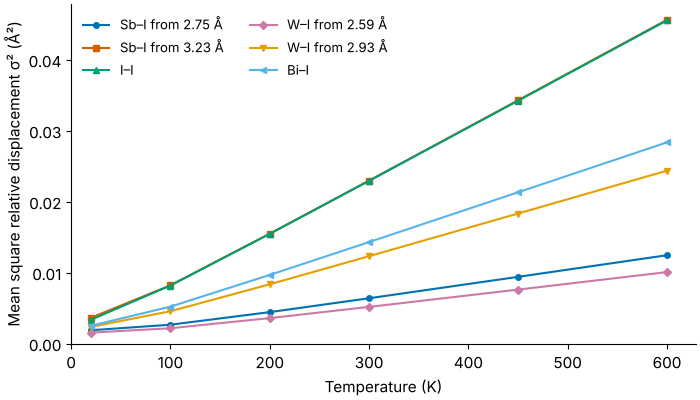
The mean σ² of each kind of near contact in ordering F3-1. A stiff bond has a small value that rises slowly.

#### Pair distribution

Every pair within 13.5 Å adds a Gaussian of variance σ² at its distance. With ρᵢⱼ(r) the pairs of two elements per Å and per atom, each counted from both of its atoms, ρ the atoms per Å³ and w an element's weight, G(r) = Σ wᵢ·wⱼ·ρᵢⱼ(r)/(⟨w⟩²·r) − 4πr·ρ. Here ρ = 1/39.342. For X-rays w is taken as the atomic number, and for neutrons it is the natural element's scattering length in pymatgen's table. At 300 K, in 1/Å²:

| r (Å) | X-rays | neutrons |
| --- | --- | --- |
| 1.20 | −0.38 | −0.38 |
| 1.30 | −0.42 | −0.42 |
| 1.40 | −0.45 | −0.45 |
| 1.50 | −0.48 | −0.48 |
| 1.60 | −0.51 | −0.51 |
| 1.70 | −0.54 | −0.54 |
| 1.80 | −0.57 | −0.57 |
| 1.90 | −0.61 | −0.61 |
| 2.00 | −0.64 | −0.64 |
| 2.10 | −0.67 | −0.67 |
| 2.20 | −0.70 | −0.70 |
| 2.30 | −0.73 | −0.73 |
| 2.40 | −0.76 | −0.76 |
| 2.50 | −0.62 | −0.67 |
| 2.60 | 0.61 | 0.19 |
| 2.70 | 1.12 | 0.59 |
| 2.80 | 0.11 | 0.00 |
| 2.90 | 0.07 | 0.12 |
| 3.00 | 0.08 | 0.16 |
| 3.10 | −0.10 | −0.02 |
| 3.20 | −0.23 | −0.15 |
| 3.30 | −0.39 | −0.32 |
| 3.40 | −0.52 | −0.47 |
| 3.50 | −0.39 | −0.34 |
| 3.60 | 0.13 | 0.21 |
| 3.70 | 0.90 | 1.03 |
| 3.80 | 1.34 | 1.49 |
| 3.90 | 1.13 | 1.27 |
| 4.00 | 0.68 | 0.80 |
| 4.10 | 0.41 | 0.51 |
| 4.20 | 0.31 | 0.41 |
| 4.30 | 0.29 | 0.39 |
| 4.40 | 0.27 | 0.34 |
| 4.50 | 0.20 | 0.21 |
| 4.60 | 0.05 | 0.00 |
| 4.70 | −0.18 | −0.26 |
| 4.80 | −0.42 | −0.50 |
| 4.90 | −0.59 | −0.64 |
| 5.00 | −0.67 | −0.69 |
| 5.10 | −0.66 | −0.66 |
| 5.20 | −0.54 | −0.52 |
| 5.30 | −0.34 | −0.30 |
| 5.40 | −0.33 | −0.29 |
| 5.50 | −0.49 | −0.46 |
| 5.60 | −0.57 | −0.56 |
| 5.70 | −0.58 | −0.60 |
| 5.80 | −0.55 | −0.60 |
| 5.90 | −0.48 | −0.57 |
| 6.00 | −0.34 | −0.45 |
| 6.10 | −0.13 | −0.24 |
| 6.20 | 0.05 | −0.05 |
| 6.30 | 0.15 | 0.07 |
| 6.40 | 0.30 | 0.24 |
| 6.50 | 0.57 | 0.52 |
| 6.60 | 0.86 | 0.81 |
| 6.70 | 1.02 | 0.96 |
| 6.80 | 0.93 | 0.91 |
| 6.90 | 0.66 | 0.69 |
| 7.00 | 0.33 | 0.40 |
| 7.10 | 0.06 | 0.14 |
| 7.20 | −0.10 | −0.01 |
| 7.30 | −0.12 | −0.03 |
| 7.40 | −0.03 | 0.06 |
| 7.50 | 0.11 | 0.19 |
| 7.60 | 0.23 | 0.30 |
| 7.70 | 0.27 | 0.32 |
| 7.80 | 0.23 | 0.24 |
| 7.90 | 0.14 | 0.10 |
| 8.00 | 0.03 | −0.05 |

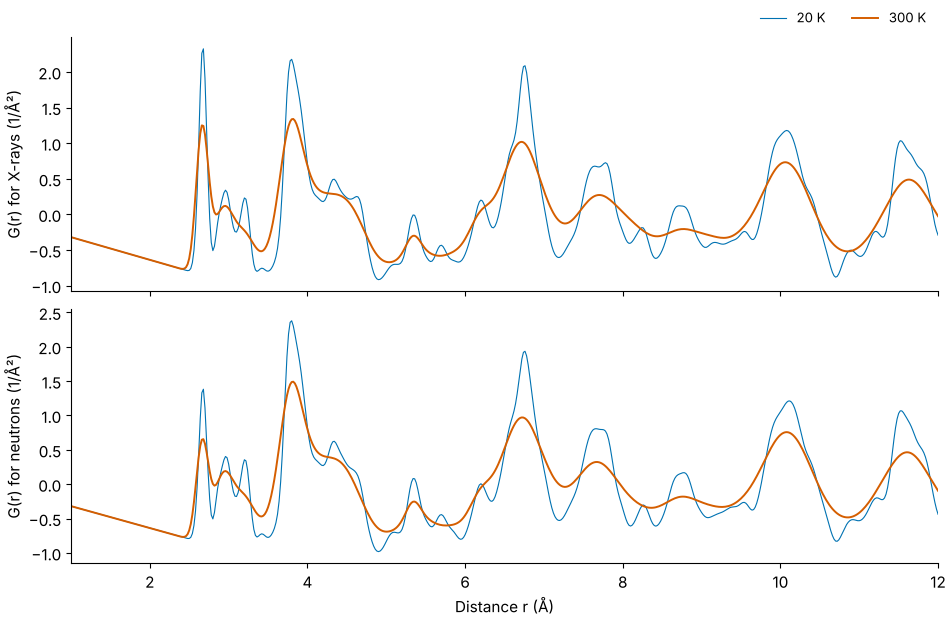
The reduced pair distribution function of ordering F3-1 at 20 and 300 K, weighted for X-rays and for neutrons. The peaks' widths come from harmonic vibration alone, with no instrument's blur.

#### Kinetic energies and isotopes

An atom's kinetic energy K is half of its share of every mode's energy, and its mean force constant is its mass times its mean square angular frequency. K exceeds the classical 3kT/2 by an amount that, when hot, goes as the force constant over the mass, so among one element's sites the stiffest draws the heavy isotopes most. Modes too soft to count elsewhere are given their classical energy here. For a nominal isotope one unit heavier than the element's mean mass m, whether or not it has one, ln β = (K/kT − 3/2)/(m + 1), to first order in the mass. For the first site below at 300 K that is (39.851/25.852 − 1.5)/(121.76 + 1) = 0.34×10⁻³. Between two phases at equilibrium the difference of their 1000 ln β is the vibrational part of the fractionation, per thousand. In the heaviest elements the nucleus's size matters more.

| Element | Atoms | Nearest neighbour (Å) | K at 20 K (meV) | K at 300 K | K at 600 K | Force constant (N/m) | 1000 ln β at 300 K | At 600 K |
| --- | --- | --- | --- | --- | --- | --- | --- | --- |
| Sb | 1 | 2.748 | 10.104 | 39.851 | 78.096 | 105 | 0.34 | 0.09 |
| I | 1 | 2.879 | 6.156 | 39.149 | 77.742 | 37 | 0.11 | 0.03 |
| I | 1 | 2.649 | 8.006 | 39.487 | 77.913 | 72 | 0.21 | 0.05 |
| I | 1 | 2.849 | 6.623 | 39.236 | 77.786 | 46 | 0.14 | 0.03 |
| I | 1 | 2.590 | 8.335 | 39.578 | 77.959 | 81 | 0.24 | 0.06 |
| I | 1 | 2.863 | 6.041 | 39.189 | 77.763 | 42 | 0.12 | 0.03 |
| I | 1 | 2.703 | 8.296 | 39.470 | 77.903 | 70 | 0.21 | 0.05 |
| I | 1 | 3.081 | 6.725 | 39.216 | 77.775 | 44 | 0.13 | 0.03 |
| I | 1 | 2.986 | 6.476 | 39.200 | 77.767 | 43 | 0.13 | 0.03 |
| I | 1 | 2.928 | 7.772 | 39.365 | 77.851 | 59 | 0.18 | 0.04 |
| I | 1 | 3.196 | 6.741 | 39.198 | 77.767 | 42 | 0.13 | 0.03 |
| I | 1 | 2.879 | 6.727 | 39.234 | 77.785 | 46 | 0.14 | 0.03 |
| I | 1 | 3.019 | 6.711 | 39.220 | 77.778 | 45 | 0.13 | 0.03 |
| I | 1 | 2.667 | 8.328 | 39.513 | 77.926 | 75 | 0.22 | 0.06 |
| I | 1 | 2.885 | 6.934 | 39.274 | 77.805 | 50 | 0.15 | 0.04 |
| I | 1 | 2.970 | 6.796 | 39.240 | 77.788 | 47 | 0.14 | 0.04 |
| I | 1 | 2.924 | 6.667 | 39.222 | 77.779 | 45 | 0.13 | 0.03 |
| I | 1 | 2.748 | 6.570 | 39.303 | 77.820 | 53 | 0.16 | 0.04 |
| I | 1 | 3.009 | 6.586 | 39.201 | 77.768 | 43 | 0.13 | 0.03 |
| I | 1 | 2.949 | 6.374 | 39.193 | 77.764 | 42 | 0.13 | 0.03 |
| I | 1 | 2.721 | 7.298 | 39.341 | 77.839 | 57 | 0.17 | 0.04 |
| I | 1 | 2.695 | 7.864 | 39.423 | 77.880 | 65 | 0.19 | 0.05 |
| I | 1 | 2.678 | 8.143 | 39.482 | 77.910 | 71 | 0.21 | 0.05 |
| I | 1 | 2.678 | 8.387 | 39.491 | 77.914 | 72 | 0.22 | 0.05 |
| I | 1 | 2.647 | 8.085 | 39.489 | 77.913 | 72 | 0.21 | 0.05 |
| I | 1 | 2.696 | 7.727 | 39.410 | 77.874 | 64 | 0.19 | 0.05 |
| I | 1 | 2.664 | 8.117 | 39.478 | 77.908 | 71 | 0.21 | 0.05 |
| I | 1 | 2.663 | 8.236 | 39.496 | 77.917 | 73 | 0.22 | 0.05 |
| I | 1 | 2.633 | 8.429 | 39.545 | 77.942 | 78 | 0.23 | 0.06 |
| I | 1 | 2.651 | 8.263 | 39.519 | 77.929 | 75 | 0.22 | 0.06 |
| I | 1 | 2.692 | 8.049 | 39.447 | 77.892 | 68 | 0.20 | 0.05 |
| I | 1 | 2.711 | 8.082 | 39.444 | 77.891 | 67 | 0.20 | 0.05 |
| I | 1 | 2.673 | 8.061 | 39.473 | 77.905 | 70 | 0.21 | 0.05 |
| W | 1 | 2.649 | 9.523 | 39.735 | 78.038 | 141 | 0.20 | 0.05 |
| W | 1 | 2.633 | 9.307 | 39.704 | 78.022 | 136 | 0.19 | 0.05 |
| W | 1 | 2.590 | 10.389 | 39.942 | 78.143 | 172 | 0.24 | 0.06 |
| Bi | 1 | 2.949 | 7.045 | 39.299 | 77.818 | 87 | 0.10 | 0.02 |
| Bi | 1 | 2.863 | 7.128 | 39.318 | 77.827 | 90 | 0.10 | 0.02 |
| Bi | 1 | 2.924 | 6.826 | 39.259 | 77.797 | 80 | 0.09 | 0.02 |

### Ordering F3-3

The phonons are the learned potential's, from a supercell of 1092 atoms and a mesh of 8×8×6 wave vectors. Distances are those of its static structure, with no thermal expansion.

#### Near contacts

Each row is a set of contacts that symmetry makes equal, in the first shell of its two elements. Two elements are listed if their shortest distance is within 1.25 times the larger of their nearest-neighbour distances. A shell ends at the widest gap in their distances that begins within 1.35 times the shortest. σ² is in Å². The last column is the share of the two atoms' separate motion at 300 K that their moving together removes.

| Pair | Length (Å) | In the primitive cell | σ² at 20 K | σ² at 100 K | σ² at 200 K | σ² at 300 K | σ² at 450 K | σ² at 600 K | Correlation |
| --- | --- | --- | --- | --- | --- | --- | --- | --- | --- |
| Sb–I | 2.870 | 1 | 0.0021 | 0.0032 | 0.0055 | 0.0080 | 0.0118 | 0.0157 | 86% |
| Sb–I | 2.875 | 1 | 0.0021 | 0.0032 | 0.0054 | 0.0079 | 0.0116 | 0.0154 | 85% |
| Sb–I | 2.955 | 1 | 0.0028 | 0.0055 | 0.0102 | 0.0150 | 0.0223 | 0.0297 | 78% |
| Sb–I | 3.095 | 1 | 0.0034 | 0.0077 | 0.0144 | 0.0213 | 0.0318 | 0.0423 | 69% |
| Sb–I | 3.199 | 1 | 0.0035 | 0.0078 | 0.0146 | 0.0216 | 0.0323 | 0.0429 | 65% |
| Sb–I | 3.211 | 1 | 0.0034 | 0.0073 | 0.0136 | 0.0202 | 0.0301 | 0.0400 | 65% |
| I–I | 2.883 | 1 | 0.0031 | 0.0071 | 0.0133 | 0.0196 | 0.0293 | 0.0390 | 81% |
| I–I | 3.000 | 1 | 0.0039 | 0.0107 | 0.0205 | 0.0305 | 0.0456 | 0.0608 | 70% |
| W–I | 2.590 | 1 | 0.0013 | 0.0016 | 0.0025 | 0.0035 | 0.0051 | 0.0067 | 93% |
| W–I | 2.628 | 1 | 0.0014 | 0.0018 | 0.0028 | 0.0040 | 0.0059 | 0.0078 | 91% |
| W–I | 2.644 | 1 | 0.0014 | 0.0018 | 0.0028 | 0.0040 | 0.0059 | 0.0078 | 91% |
| W–I | 2.645 | 1 | 0.0014 | 0.0018 | 0.0029 | 0.0041 | 0.0059 | 0.0079 | 90% |
| W–I | 2.651 | 1 | 0.0014 | 0.0019 | 0.0031 | 0.0045 | 0.0066 | 0.0087 | 89% |
| W–I | 2.659 | 1 | 0.0014 | 0.0019 | 0.0031 | 0.0044 | 0.0064 | 0.0085 | 89% |
| W–I | 2.660 | 1 | 0.0015 | 0.0021 | 0.0034 | 0.0049 | 0.0071 | 0.0094 | 88% |
| W–I | 2.667 | 1 | 0.0016 | 0.0022 | 0.0038 | 0.0054 | 0.0080 | 0.0106 | 88% |
| W–I | 2.668 | 1 | 0.0015 | 0.0020 | 0.0033 | 0.0047 | 0.0069 | 0.0092 | 89% |
| W–I | 2.682 | 1 | 0.0017 | 0.0025 | 0.0043 | 0.0062 | 0.0091 | 0.0121 | 86% |
| W–I | 2.683 | 1 | 0.0015 | 0.0021 | 0.0034 | 0.0049 | 0.0073 | 0.0096 | 89% |
| W–I | 2.693 | 1 | 0.0016 | 0.0024 | 0.0040 | 0.0058 | 0.0086 | 0.0114 | 88% |
| W–I | 2.694 | 1 | 0.0017 | 0.0026 | 0.0045 | 0.0065 | 0.0097 | 0.0128 | 86% |
| W–I | 2.699 | 1 | 0.0017 | 0.0025 | 0.0042 | 0.0061 | 0.0089 | 0.0118 | 87% |
| W–I | 2.702 | 1 | 0.0017 | 0.0024 | 0.0041 | 0.0060 | 0.0088 | 0.0117 | 86% |
| W–I | 2.719 | 1 | 0.0017 | 0.0026 | 0.0045 | 0.0065 | 0.0096 | 0.0128 | 84% |
| W–I | 2.723 | 1 | 0.0018 | 0.0026 | 0.0045 | 0.0066 | 0.0097 | 0.0129 | 88% |
| W–I | 2.934 | 1 | 0.0024 | 0.0048 | 0.0088 | 0.0129 | 0.0193 | 0.0256 | 74% |
| Bi–I | 2.843 | 1 | 0.0015 | 0.0019 | 0.0032 | 0.0045 | 0.0067 | 0.0088 | 94% |
| Bi–I | 2.870 | 1 | 0.0016 | 0.0021 | 0.0035 | 0.0051 | 0.0075 | 0.0099 | 91% |
| Bi–I | 2.930 | 1 | 0.0018 | 0.0028 | 0.0049 | 0.0071 | 0.0106 | 0.0140 | 89% |
| Bi–I | 2.942 | 1 | 0.0018 | 0.0028 | 0.0048 | 0.0070 | 0.0104 | 0.0137 | 90% |
| Bi–I | 2.960 | 1 | 0.0019 | 0.0031 | 0.0055 | 0.0080 | 0.0119 | 0.0158 | 88% |
| Bi–I | 2.986 | 1 | 0.0020 | 0.0035 | 0.0064 | 0.0094 | 0.0139 | 0.0185 | 83% |
| Bi–I | 2.991 | 1 | 0.0021 | 0.0038 | 0.0069 | 0.0101 | 0.0150 | 0.0199 | 84% |
| Bi–I | 3.085 | 1 | 0.0028 | 0.0065 | 0.0124 | 0.0183 | 0.0274 | 0.0364 | 71% |
| Bi–I | 3.091 | 1 | 0.0031 | 0.0076 | 0.0144 | 0.0215 | 0.0320 | 0.0426 | 70% |
| Bi–I | 3.147 | 1 | 0.0032 | 0.0079 | 0.0150 | 0.0223 | 0.0333 | 0.0444 | 66% |
| Bi–I | 3.169 | 1 | 0.0036 | 0.0099 | 0.0191 | 0.0284 | 0.0425 | 0.0566 | 62% |
| Bi–I | 3.206 | 1 | 0.0029 | 0.0064 | 0.0121 | 0.0179 | 0.0267 | 0.0355 | 74% |
| Bi–I | 3.226 | 1 | 0.0028 | 0.0063 | 0.0118 | 0.0174 | 0.0260 | 0.0346 | 70% |
| Bi–I | 3.264 | 1 | 0.0028 | 0.0061 | 0.0114 | 0.0169 | 0.0253 | 0.0336 | 75% |
| Bi–I | 3.268 | 1 | 0.0031 | 0.0072 | 0.0136 | 0.0202 | 0.0302 | 0.0402 | 73% |
| Bi–I | 3.294 | 1 | 0.0030 | 0.0066 | 0.0125 | 0.0185 | 0.0276 | 0.0367 | 74% |
| Bi–I | 3.375 | 1 | 0.0030 | 0.0067 | 0.0126 | 0.0187 | 0.0279 | 0.0371 | 75% |
| Bi–I | 3.383 | 1 | 0.0031 | 0.0070 | 0.0133 | 0.0197 | 0.0295 | 0.0392 | 70% |

Where a shell is narrow, a measurement sees its thermal σ² and the static variance of its lengths added together. By kind, and split at any gap of over 0.2 Å, these are:

| Pair | Contacts in the primitive cell | Mean length (Å) | Static variance (Å²) | Thermal σ² at 20 K (Å²) | At 300 K | Range of lengths (Å) | Range of σ² at 300 K |
| --- | --- | --- | --- | --- | --- | --- | --- |
| Sb–I | 6 | 3.034 | 0.0201 | 0.0029 | 0.0157 | 2.870 to 3.211 | 0.0079 to 0.0216 |
| I–I | 2 | 2.942 | 0.0034 | 0.0035 | 0.0251 | 2.883 to 3.000 | 0.0196 to 0.0305 |
| W–I from 2.59 Å | 17 | 2.671 | 0.0011 | 0.0015 | 0.0052 | 2.590 to 2.723 | 0.0035 to 0.0066 |
| W–I from 2.93 Å | 1 | 2.934 | 0.0000 | 0.0024 | 0.0129 | 2.934 to 2.934 | 0.0129 to 0.0129 |
| Bi–I | 18 | 3.113 | 0.0276 | 0.0026 | 0.0151 | 2.843 to 3.383 | 0.0045 to 0.0284 |

#### Pair distribution

Every pair within 13.5 Å adds a Gaussian of variance σ² at its distance. With ρᵢⱼ(r) the pairs of two elements per Å and per atom, each counted from both of its atoms, ρ the atoms per Å³ and w an element's weight, G(r) = Σ wᵢ·wⱼ·ρᵢⱼ(r)/(⟨w⟩²·r) − 4πr·ρ. Here ρ = 1/39.315. For X-rays w is taken as the atomic number, and for neutrons it is the natural element's scattering length in pymatgen's table. At 300 K, in 1/Å²:

| r (Å) | X-rays | neutrons |
| --- | --- | --- |
| 1.20 | −0.38 | −0.38 |
| 1.30 | −0.42 | −0.42 |
| 1.40 | −0.45 | −0.45 |
| 1.50 | −0.48 | −0.48 |
| 1.60 | −0.51 | −0.51 |
| 1.70 | −0.54 | −0.54 |
| 1.80 | −0.58 | −0.58 |
| 1.90 | −0.61 | −0.61 |
| 2.00 | −0.64 | −0.64 |
| 2.10 | −0.67 | −0.67 |
| 2.20 | −0.70 | −0.70 |
| 2.30 | −0.74 | −0.74 |
| 2.40 | −0.76 | −0.76 |
| 2.50 | −0.61 | −0.67 |
| 2.60 | 0.62 | 0.19 |
| 2.70 | 1.04 | 0.51 |
| 2.80 | 0.18 | 0.08 |
| 2.90 | 0.20 | 0.27 |
| 3.00 | 0.05 | 0.12 |
| 3.10 | −0.21 | −0.14 |
| 3.20 | −0.29 | −0.22 |
| 3.30 | −0.37 | −0.31 |
| 3.40 | −0.47 | −0.42 |
| 3.50 | −0.36 | −0.31 |
| 3.60 | 0.13 | 0.21 |
| 3.70 | 0.90 | 1.03 |
| 3.80 | 1.34 | 1.50 |
| 3.90 | 1.13 | 1.27 |
| 4.00 | 0.67 | 0.78 |
| 4.10 | 0.39 | 0.49 |
| 4.20 | 0.30 | 0.40 |
| 4.30 | 0.28 | 0.37 |
| 4.40 | 0.24 | 0.31 |
| 4.50 | 0.17 | 0.18 |
| 4.60 | 0.05 | 0.00 |
| 4.70 | −0.15 | −0.23 |
| 4.80 | −0.38 | −0.45 |
| 4.90 | −0.56 | −0.61 |
| 5.00 | −0.64 | −0.66 |
| 5.10 | −0.64 | −0.64 |
| 5.20 | −0.54 | −0.52 |
| 5.30 | −0.35 | −0.31 |
| 5.40 | −0.36 | −0.31 |
| 5.50 | −0.52 | −0.48 |
| 5.60 | −0.59 | −0.58 |
| 5.70 | −0.59 | −0.61 |
| 5.80 | −0.55 | −0.60 |
| 5.90 | −0.47 | −0.55 |
| 6.00 | −0.32 | −0.43 |
| 6.10 | −0.12 | −0.24 |
| 6.20 | 0.04 | −0.06 |
| 6.30 | 0.16 | 0.08 |
| 6.40 | 0.33 | 0.27 |
| 6.50 | 0.61 | 0.55 |
| 6.60 | 0.89 | 0.84 |
| 6.70 | 1.03 | 0.97 |
| 6.80 | 0.92 | 0.89 |
| 6.90 | 0.62 | 0.64 |
| 7.00 | 0.28 | 0.34 |
| 7.10 | 0.01 | 0.09 |
| 7.20 | −0.13 | −0.04 |
| 7.30 | −0.14 | −0.05 |
| 7.40 | −0.04 | 0.05 |
| 7.50 | 0.10 | 0.19 |
| 7.60 | 0.22 | 0.30 |
| 7.70 | 0.27 | 0.32 |
| 7.80 | 0.23 | 0.25 |
| 7.90 | 0.15 | 0.11 |
| 8.00 | 0.05 | −0.03 |

#### Kinetic energies and isotopes

An atom's kinetic energy K is half of its share of every mode's energy, and its mean force constant is its mass times its mean square angular frequency. K exceeds the classical 3kT/2 by an amount that, when hot, goes as the force constant over the mass, so among one element's sites the stiffest draws the heavy isotopes most. Modes too soft to count elsewhere are given their classical energy here. For a nominal isotope one unit heavier than the element's mean mass m, whether or not it has one, ln β = (K/kT − 3/2)/(m + 1), to first order in the mass. For the first site below at 300 K that is (39.684/25.852 − 1.5)/(121.76 + 1) = 0.29×10⁻³. Between two phases at equilibrium the difference of their 1000 ln β is the vibrational part of the fractionation, per thousand. In the heaviest elements the nucleus's size matters more.

| Element | Atoms | Nearest neighbour (Å) | K at 20 K (meV) | K at 300 K | K at 600 K | Force constant (N/m) | 1000 ln β at 300 K | At 600 K |
| --- | --- | --- | --- | --- | --- | --- | --- | --- |
| Sb | 1 | 2.870 | 9.444 | 39.684 | 78.011 | 88 | 0.29 | 0.07 |
| I | 1 | 2.883 | 6.138 | 39.146 | 77.741 | 37 | 0.11 | 0.03 |
| I | 1 | 2.644 | 8.060 | 39.498 | 77.918 | 73 | 0.22 | 0.05 |
| I | 1 | 2.942 | 6.490 | 39.204 | 77.770 | 43 | 0.13 | 0.03 |
| I | 1 | 2.590 | 8.309 | 39.574 | 77.957 | 81 | 0.24 | 0.06 |
| I | 1 | 2.870 | 6.023 | 39.184 | 77.760 | 41 | 0.12 | 0.03 |
| I | 1 | 2.694 | 8.258 | 39.466 | 77.902 | 70 | 0.21 | 0.05 |
| I | 1 | 3.085 | 6.679 | 39.209 | 77.772 | 43 | 0.13 | 0.03 |
| I | 1 | 2.960 | 6.441 | 39.201 | 77.768 | 43 | 0.13 | 0.03 |
| I | 1 | 2.934 | 7.737 | 39.360 | 77.848 | 59 | 0.18 | 0.04 |
| I | 1 | 3.206 | 6.793 | 39.205 | 77.770 | 43 | 0.13 | 0.03 |
| I | 1 | 2.883 | 6.771 | 39.239 | 77.787 | 47 | 0.14 | 0.03 |
| I | 1 | 2.955 | 6.658 | 39.218 | 77.777 | 44 | 0.13 | 0.03 |
| I | 1 | 2.668 | 8.375 | 39.520 | 77.929 | 75 | 0.22 | 0.06 |
| I | 1 | 2.986 | 6.846 | 39.253 | 77.795 | 48 | 0.14 | 0.04 |
| I | 1 | 2.875 | 6.888 | 39.264 | 77.800 | 49 | 0.15 | 0.04 |
| I | 1 | 2.930 | 6.856 | 39.245 | 77.790 | 47 | 0.14 | 0.04 |
| I | 1 | 2.843 | 6.314 | 39.235 | 77.786 | 46 | 0.14 | 0.03 |
| I | 1 | 2.991 | 6.529 | 39.197 | 77.766 | 42 | 0.13 | 0.03 |
| I | 1 | 2.870 | 6.602 | 39.229 | 77.782 | 46 | 0.14 | 0.03 |
| I | 1 | 2.723 | 7.292 | 39.339 | 77.838 | 57 | 0.17 | 0.04 |
| I | 1 | 2.702 | 7.862 | 39.419 | 77.878 | 65 | 0.19 | 0.05 |
| I | 1 | 2.683 | 8.121 | 39.476 | 77.907 | 71 | 0.21 | 0.05 |
| I | 1 | 2.682 | 8.376 | 39.488 | 77.913 | 72 | 0.21 | 0.05 |
| I | 1 | 2.645 | 8.083 | 39.489 | 77.914 | 72 | 0.22 | 0.05 |
| I | 1 | 2.693 | 7.744 | 39.414 | 77.876 | 64 | 0.19 | 0.05 |
| I | 1 | 2.659 | 8.149 | 39.486 | 77.912 | 72 | 0.21 | 0.05 |
| I | 1 | 2.660 | 8.316 | 39.510 | 77.924 | 74 | 0.22 | 0.06 |
| I | 1 | 2.628 | 8.432 | 39.551 | 77.945 | 78 | 0.23 | 0.06 |
| I | 1 | 2.651 | 8.229 | 39.514 | 77.926 | 75 | 0.22 | 0.06 |
| I | 1 | 2.699 | 7.997 | 39.437 | 77.887 | 67 | 0.20 | 0.05 |
| I | 1 | 2.719 | 8.012 | 39.433 | 77.885 | 66 | 0.20 | 0.05 |
| I | 1 | 2.667 | 7.979 | 39.466 | 77.902 | 70 | 0.21 | 0.05 |
| W | 1 | 2.644 | 9.551 | 39.742 | 78.041 | 142 | 0.20 | 0.05 |
| W | 1 | 2.628 | 9.314 | 39.707 | 78.024 | 137 | 0.19 | 0.05 |
| W | 1 | 2.590 | 10.431 | 39.952 | 78.148 | 173 | 0.25 | 0.06 |
| Bi | 1 | 2.870 | 7.091 | 39.316 | 77.826 | 90 | 0.10 | 0.02 |
| Bi | 1 | 2.930 | 6.826 | 39.263 | 77.799 | 81 | 0.09 | 0.02 |
| Bi | 1 | 2.843 | 7.384 | 39.368 | 77.852 | 98 | 0.11 | 0.03 |

### Limits

As a test, six supercells were drawn from the harmonic phonons' own distribution of displacements, with zero-point motion. This is the rms force that the harmonic constants miss in them, as a share of the whole, at the first of 100, 300 and 600 K where it passes 40%. The test's supercell is smaller than the phonons', and has harmonic constants of its own. A large share need not shift an element's mean frequency much.

| T (K) | All atoms of ordering F3-1 | Sb | I | W | Bi |
| --- | --- | --- | --- | --- | --- |
| 300 | 44% | 30% | 43% | 47% | 40% |

| T (K) | All atoms of ordering F3-3 | Sb | I | W | Bi |
| --- | --- | --- | --- | --- | --- |
| 300 | 38% | 39% | 37% | 41% | 35% |
| 600 | 53% | 53% | 52% | 55% | 57% |

The motion is harmonic, so the peaks are symmetric. These values have no error bar of their own. With the force constants interpolated between the supercell's own wave vectors, ordering F3-1 has imaginary modes down to 0.17i THz, which are left out of any sum that meets them. At q = (0, 0, 1/2) in the conventional cell's reciprocal axes, interpolation gives 0.17i THz, and a supercell that holds that wave vector gives 0.21 THz. So that mode is an artefact of the interpolation. With the force constants interpolated between the supercell's own wave vectors, ordering F3-3 has imaginary modes down to 0.17i THz, which are left out of any sum that meets them. At q = (0, 0, 1/2) in the conventional cell's reciprocal axes, interpolation gives 0.17i THz, and a supercell that holds that wave vector gives 0.20 THz. So that mode is an artefact of the interpolation. In ordering F3-1 44% of the rms force at 300 K isn't harmonic, so its values at that temperature and above are rough. In ordering F3-3 53% of the rms force at 600 K isn't harmonic, so its values at that temperature and above are rough. For W in ordering F3-3 41% of the rms force isn't harmonic at 300 K, so that element's motion is rough from there. No separate long-range electric term is added to the phonons, so the splitting of longitudinal from transverse optical modes is missing at Γ and rough near it.

## Optical properties of Bi3SbW3I32 in polymorph F3

Values are for ordering F3-1 (P1) alone. It stands for 90% of this polymorph's weight at 300 K, which includes any orderings that have no DFT of their own.

#### Set-up

The cell has 39 atoms, and these vectors in Å, which fix the axes x, y and z and all fractional coordinates: a₁ = (11.6878, 0.0285, 0.0235); a₂ = (-5.7049, 10.2580, 0.0124); a₃ = (-0.8508, -3.4411, 13.3996). The ground state is that of r²SCAN+rVV10 in VASP, at 600 eV on a 3×3×2 mesh, with 332 valence electrons.

```
       N       E                     dE             d eps       ncg     rms          rms(c)
DAV:   1    -0.115094555506E+04   -0.11509E+04   -0.13879E+01  5460   0.147E+01    0.615E+01
DAV:   2    -0.114861792076E+04    0.23276E+01   -0.75141E+00  5536   0.982E+00    0.336E+01
DAV:   3    -0.115603908316E+04   -0.74212E+01   -0.31695E+01  6124   0.159E+01    0.408E+01
DAV:   4    -0.114776876325E+04    0.82703E+01   -0.12322E+01  5568   0.872E+00    0.122E+01
DAV:   5    -0.114593520063E+04    0.18336E+01   -0.32927E+00  6496   0.613E+00    0.723E+00
DAV:   6    -0.114575970238E+04    0.17550E+00   -0.11627E+00  5756   0.217E+00    0.520E+00
DAV:   7    -0.114573589213E+04    0.23810E-01   -0.19069E-01  6472   0.137E+00    0.436E+00
DAV:   8    -0.114564516025E+04    0.90732E-01   -0.57421E-02  5376   0.530E-01    0.318E+00
DAV:   9    -0.114551305142E+04    0.13211E+00   -0.14401E-01  5736   0.837E-01    0.201E+00
DAV:  10    -0.114550755447E+04    0.54970E-02   -0.12307E-01  5840   0.707E-01    0.934E-01
DAV:  11    -0.114550448693E+04    0.30675E-02   -0.33535E-02  6380   0.530E-01    0.695E-01
DAV:  12    -0.114550713806E+04   -0.26511E-02   -0.11783E-02  5272   0.231E-01    0.595E-01
DAV:  13    -0.114550670849E+04    0.42957E-03   -0.10897E-03  5692   0.146E-01    0.563E-01
DAV:  14    -0.114550654961E+04    0.15888E-03   -0.18286E-03  4652   0.101E-01    0.386E-01
DAV:  15    -0.114550658874E+04   -0.39138E-04   -0.44750E-04  6092   0.644E-02    0.387E-01
DAV:  16    -0.114550655290E+04    0.35843E-04   -0.85820E-05  4308   0.332E-02    0.307E-01
DAV:  17    -0.114550656575E+04   -0.12852E-04   -0.35700E-05  3544   0.255E-02    0.271E-01
DAV:  18    -0.114550654174E+04    0.24016E-04   -0.33505E-05  3256   0.383E-02    0.114E-01
DAV:  19    -0.114550654558E+04   -0.38482E-05   -0.10182E-05  2360   0.294E-02
   1 F= -.11455065E+04 E0= -.11455065E+04  d E =-.190508E-11
```

Its density was then held while many empty bands were found on other meshes. ε₂ is the sum of the squared dipoles of all the vertical transitions at each energy, broadened by Gaussians of 0.1 eV, since tetrahedra need too much memory in so large a cell. This treats electrons and holes as independent, so it has no excitons, no local fields and no transitions that need a phonon. These are the optical run's main settings.

```
ENCUT = 600
NBANDS = 605
ISMEAR = 0
SIGMA = 0.1
METAGGA = R2SCAN
LUSE_VDW = True
BPARAM = 11.95
CPARAM = 0.0093
ICHARG = 11
LOPTICS = True
OMEGAMAX = 120
NEDOS = 12001
CSHIFT = 1e-06
```

#### Convergence

Both meshes are moved off Γ by half a step, along each axis that has more than one point. A point that lies right on a light band's edge gives that edge too much weight. Here the edge isn't at Γ, so the mesh whose least direct gap is nearer the true one may overshoot, and the other fall short.

On the 2×2×2 mesh VASP's real part begins with the static tensor:

```
  frequency dependent      REAL DIELECTRIC FUNCTION (independent particle, no local field effects) density-density
     E(ev)        X           Y           Z
    0.000000   15.116880   18.256510   11.326984
```

On the 3×3×3 mesh VASP's real part begins with the static tensor:

```
  frequency dependent      REAL DIELECTRIC FUNCTION (independent particle, no local field effects) density-density
     E(ev)        X           Y           Z
    0.000000   16.035884   17.169610   11.498252
```

| Mesh | Distinct points | Bands | Complete to (eV) | Least direct gap (eV) | ε₁(0) along x | Along y | Along z | Mean |
| --- | --- | --- | --- | --- | --- | --- | --- | --- |
| 2×2×2 | 4 | 608 | 22.81 | 0.490 | 14.546 | 17.949 | 11.296 | 14.597 |
| 3×3×3 | 14 | 608 | 22.76 | 0.347 | 15.837 | 16.910 | 11.461 | 14.736 |

A run is complete up to its top band's lowest level, measured from the valence top. VASP rounds the number of bands up to suit its processors, so two meshes can have unlike numbers. The finer mesh is the one used from here on. As a check, the static limit was also summed directly from the dipoles at the mesh's points, as ε = 1 + (8π e²/V) Σ w r²/ΔE, where r² is the squared dipole as a mean over x, y and z, with e² = 14.400 eV Å, V = 1609.87 Å³ and w each point's weight with its spins. That gives 14.724, against 14.901 from VASP. Up to 20 eV, where both runs are complete, this sum is 14.570 on the coarser mesh and 14.689 on the finer. The table shows how this sum and the oscillator strengths build up with the transitions' energy.

| Up to (eV) | ε₁(0) so far | Electrons' worth of strength |
| --- | --- | --- |
| 1 | 6.500 | 3.04 |
| 2 | 9.578 | 10.29 |
| 3 | 10.531 | 17.08 |
| 4 | 11.783 | 35.39 |
| 5 | 12.595 | 53.84 |
| 6 | 12.803 | 61.16 |
| 7 | 13.062 | 73.96 |
| 8 | 13.427 | 98.13 |
| 10 | 14.089 | 159.54 |
| 12 | 14.417 | 204.92 |
| 14 | 14.569 | 234.40 |
| 16 | 14.637 | 252.06 |
| 18 | 14.670 | 263.17 |
| 20 | 14.689 | 270.93 |
| 22 | 14.700 | 276.56 |
| 24 | 14.706 | 280.36 |
| 26 | 14.709 | 282.24 |
| 28 | 14.712 | 284.71 |
| 30 | 14.712 | 284.81 |
| all | 14.724 | 311.51 |

A complete set of bands would give about the cell's 332 electrons, so 20 are missing, all in transitions above 22.76 eV. One electron's strength at the energy ΔE adds (4π e² ħ²/mV)/ΔE² = 0.86 eV²/ΔE² to the static permittivity. So the permittivity here is too low, by at most 20 × 0.86/22.76² = 0.03, and by less as far as those transitions lie higher.

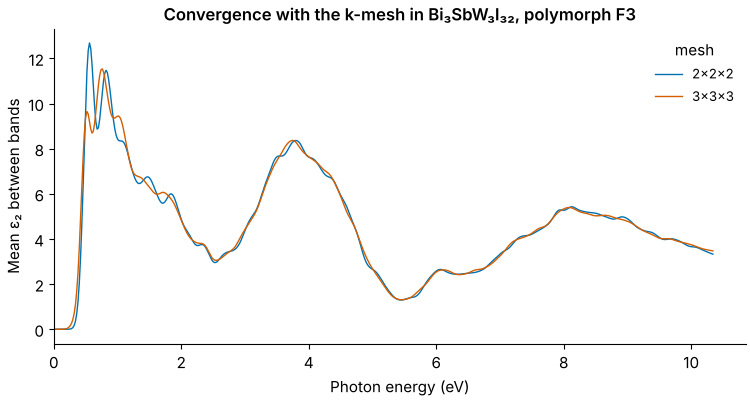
The mean ε₂ of transitions between bands on each k-mesh, as calculated, with no shift and no further smoothing.

#### The gap

The band edges were sought on the finer mesh and in a further run at the held density, at Γ and at the band edges' own points. These are VASP's levels in eV round the gap, where the edges and the least direct gap lie.

```
 k-point     2 :       0.0000    0.0000    0.5000
  band No.  band energies     occupation
    165       2.2630      2.00000
    166       2.3951      2.00000
    167       2.7980      0.00000
    168       2.9785      0.00000
 k-point     1 :       0.5000    0.5000    0.5000
  band No.  band energies     occupation
    165       2.1567      2.00000
    166       2.3191      2.00000
    167       2.6660      0.00000
    168       2.9383      0.00000
```

So r²SCAN+rVV10 has the valence top at (0, 0, 0.5) and the conduction bottom at (0.5, 0.5, 0.5), and its gap is 2.6660 − 2.3951 = 0.271 eV. The least direct gap is 0.347 eV, at (0.5, 0.5, 0.5).

A semilocal functional tends to make gaps too narrow, so the levels were calculated again in the hybrid HSE06. A gap needs fewer k-points than a spectrum does. It was run at 500 eV on a 2×2×2 mesh, with the band edges' own points added at no weight where the mesh lacks them. r²SCAN was run first with the same settings and no rVV10, to give the starting orbitals and a gap to compare with.

```
 k-point     5 :       0.0000    0.0000    0.5000
  band No.  band energies     occupation
    165       2.2644      2.00000
    166       2.3979      2.00000
    167       2.8017      0.00000
    168       2.9823      0.00000
 k-point     6 :       0.5000    0.0000    0.5000
  band No.  band energies     occupation
    165       2.1508      2.00000
    166       2.2877      2.00000
    167       2.6606      0.00000
    168       2.9115      0.00000
 k-point     8 :       0.5000    0.5000    0.5000
  band No.  band energies     occupation
    165       2.1623      2.00000
    166       2.3238      2.00000
    167       2.6710      0.00000
    168       2.9405      0.00000
```

Its gap is 2.6606 − 2.3979 = 0.263 eV, and its least direct gap among these few points 0.347 eV. The hybrid then took these settings and cycles.

```
ENCUT = 500
NBANDS = 192
GGA = PE
LHFCALC = True
HFSCREEN = 0.20787
PRECFOCK = Fast
```

```
       N       E                     dE             d eps       ncg     rms          rms(c)
DAV:   1    -0.140334522058E+03   -0.14033E+03   -0.79029E+00  4384   0.894E+00    0.109E+02
DAV:   2    -0.140150805225E+03    0.18372E+00   -0.65637E-01  5840   0.303E+00    0.909E+01
DAV:   3    -0.140208143733E+03   -0.57339E-01   -0.29441E-01  4016   0.111E+00    0.754E+01
DAV:   4    -0.140185843831E+03    0.22300E-01   -0.70262E-02  5008   0.795E-01    0.551E+01
DAV:   5    -0.140185499270E+03    0.34456E-03   -0.38506E-02  3840   0.435E-01    0.393E+01
DAV:   6    -0.140187254053E+03   -0.17548E-02   -0.82578E-03  4560   0.270E-01    0.294E+01
DAV:   7    -0.140185532188E+03    0.17219E-02   -0.39678E-03  3136   0.204E-01    0.227E+01
DAV:   8    -0.140186220867E+03   -0.68868E-03   -0.22877E-03  3152   0.202E-01    0.170E+01
DAV:   9    -0.140185833174E+03    0.38769E-03   -0.57413E-04  2160   0.153E-01
   1 F= -.14018583E+03 E0= -.14018583E+03  d E =-.242270E-22
```

These are its levels at every point that was run.

```
 k-point     1 :       0.0000    0.0000    0.0000
  band No.  band energies     occupation
    165       1.9901      2.00000
    166       2.1191      2.00000
    167       2.8344      0.00000
    168       3.0604      0.00000
 k-point     2 :       0.5000    0.0000    0.0000
  band No.  band energies     occupation
    165       1.8253      2.00000
    166       1.9305      2.00000
    167       2.6938      0.00000
    168       2.9644      0.00000
 k-point     3 :       0.0000    0.5000    0.0000
  band No.  band energies     occupation
    165       1.9149      2.00000
    166       1.9736      2.00000
    167       2.7264      0.00000
    168       3.0252      0.00000
 k-point     4 :       0.5000    0.5000    0.0000
  band No.  band energies     occupation
    165       1.9117      2.00000
    166       1.9971      2.00000
    167       2.7208      0.00000
    168       2.9720      0.00000
 k-point     5 :       0.0000    0.0000    0.5000
  band No.  band energies     occupation
    165       1.9876      2.00000
    166       2.1469      2.00000
    167       2.8235      0.00000
    168       3.0345      0.00000
 k-point     6 :       0.5000    0.0000    0.5000
  band No.  band energies     occupation
    165       1.8457      2.00000
    166       2.0274      2.00000
    167       2.6834      0.00000
    168       2.9594      0.00000
 k-point     7 :       0.0000    0.5000    0.5000
  band No.  band energies     occupation
    165       1.8867      2.00000
    166       2.0110      2.00000
    167       2.7188      0.00000
    168       3.0281      0.00000
 k-point     8 :       0.5000    0.5000    0.5000
  band No.  band energies     occupation
    165       1.8569      2.00000
    166       2.0639      2.00000
    167       2.7096      0.00000
    168       2.9665      0.00000
 k-point     9 :      -0.3333    0.3333    0.5000
  band No.  band energies     occupation
    165       1.8797      2.00000
    166       2.0778      2.00000
    167       2.7968      0.00000
    168       2.9427      0.00000
```

The valence top lies at (0, 0, 0.5) and the conduction bottom at (0.5, 0, 0.5), so the gap is 2.6834 − 2.1469 = 0.536 eV. Among these points the least direct gap is 0.646 eV, at (0.5, 0.5, 0.5). At the same settings the hybrid thus changes the gap by +0.274 eV. Those settings, with no rVV10, a lower cutoff and fewer points, take the gap from r²SCAN+rVV10's 0.271 to 0.263 eV, which no error bar here covers. Against the gap of the spectrum's own bands, HSE06's lies 0.5365 − 0.2709 = 0.2656 eV higher. Moving all their empty levels up by that puts their least direct gap at 0.347 + 0.266 = 0.61 eV.

For an error bar both were run again on a 2×2×1 mesh. First r²SCAN, then HSE06:

```
 k-point     5 :       0.0000    0.0000    0.5000
  band No.  band energies     occupation
    165       2.2677      2.00000
    166       2.4006      2.00000
    167       2.8055      0.00000
    168       2.9859      0.00000
 k-point     2 :       0.5000    0.0000    0.0000
  band No.  band energies     occupation
    165       2.1341      2.00000
    166       2.2163      2.00000
    167       2.6744      0.00000
    168       2.9225      0.00000
```

```
 k-point     5 :       0.0000    0.0000    0.5000
  band No.  band energies     occupation
    165       1.9906      2.00000
    166       2.1476      2.00000
    167       2.8311      0.00000
    168       3.0385      0.00000
 k-point     2 :       0.5000    0.0000    0.0000
  band No.  band energies     occupation
    165       1.8250      2.00000
    166       1.9304      2.00000
    167       2.6997      0.00000
    168       2.9716      0.00000
```

Here the gaps are 2.6744 − 2.4006 = 0.274 eV and 2.6997 − 2.1476 = 0.552 eV, so the hybrid's change is +0.278 eV. HSE06's gaps on the two meshes differ by |0.5365 − 0.5521| = 0.0156 eV.

Heavy atoms' orbitals make up part of the band edges, so r²SCAN was also run with spinors and spin–orbit coupling, self-consistently on a 1×2×1 mesh with the band edges' own points added. These are the edges without the coupling, and then with it, where each level holds one electron.

```
 k-point     3 :       0.0000    0.0000    0.5000
  band No.  band energies     occupation
    165       2.2660      2.00000
    166       2.4024      2.00000
    167       2.8169      0.00000
    168       2.9965      0.00000
 k-point     2 :       0.0000    0.5000    0.0000
  band No.  band energies     occupation
    165       2.2077      2.00000
    166       2.2636      2.00000
    167       2.7138      0.00000
    168       2.9843      0.00000
```

```
 k-point     3 :       0.0000    0.0000    0.5000
  band No.  band energies     occupation
    329       2.4173      1.00000
    330       2.4214      1.00000
    331       2.6059      0.93816
    332       2.6469      0.34754
    333       2.7769      0.00000
    334       2.8709      0.00000
    335       2.9412      0.00000
    336       3.0360      0.00000
 k-point     2 :       0.0000    0.5000    0.0000
  band No.  band energies     occupation
    329       2.3132      1.00000
    330       2.3236      1.00000
    331       2.3788      1.00000
    332       2.3944      1.00000
    333       2.6399      0.47472
    334       2.8706      0.00000
    335       2.9260      0.00000
    336       3.0197      0.00000
```

Filled bands are counted from the number of electrons, so the lower half of each point's levels is filled. VASP prints other occupations for some, since it smears them, and points of no weight don't set its Fermi level.

The gap goes from 2.7138 − 2.4024 = 0.311 eV to 2.6399 − 2.6469 = -0.007 eV, a change of -0.318 eV. Added to HSE06's gap, that gives 0.22 eV. The spectrum below leaves the coupling out.

#### Which transitions are allowed

A transition's oscillator strength along an axis is f = ΔE |r|² / (ħ²/2m), with r the dipole between its two states, read from VASP's file WAVEDER. It is added up over degenerate levels, for one spin. ħ²/2m is 3.810 eV Å². Here and below, physical constants are CODATA's. V1 is the highest filled band and C1 the lowest empty one. Here a transition counts as allowed if f reaches 0.05 along some axis, as forbidden if it stays under 0.001, and as weak in between. These are the lowest at the points of the further run, among those from at most the 11 highest filled bands to at most the 7 lowest empty ones, with r²SCAN+rVV10's own energies.

At (0.5, 0.5, 0.5):

| ΔE (eV) | From | To | r² along x, y, z (Å²) | f along x | f along y | f along z | Kind |
| --- | --- | --- | --- | --- | --- | --- | --- |
| 0.347 | V1 (I p 89%) | C1 (W d 75% and I p 22%) | 2.5900, 0.5543, 0.0411 | 0.2358 | 0.0505 | 0.0037 | allowed |
| 0.509 | V2 (I p 94%) | C1 (W d 75% and I p 22%) | 0.2988, 0.3095, 0.0087 | 0.0399 | 0.0414 | 0.0012 | weak |
| 0.553 | V3 (I p 92%) | C1 (W d 75% and I p 22%) | 0.0371, 0.1887, 0.0023 | 0.0054 | 0.0274 | 0.0003 | weak |
| 0.619 | V1 (I p 89%) | C2 (W d 68% and I p 29%) | 1.1622, 2.8562, 0.1174 | 0.1889 | 0.4642 | 0.0191 | allowed |
| 0.680 | V1 (I p 89%) | C3 (W d 66% and I p 30%) | 0.0003, 0.4136, 0.0009 | 0.0001 | 0.0738 | 0.0002 | allowed |
| 0.685 | V4 (I p 95%) | C1 (W d 75% and I p 22%) | 0.0258, 0.0001, 0.1044 | 0.0046 | 0.0000 | 0.0188 | weak |
| 0.693 | V5 (I p 94%) | C1 (W d 75% and I p 22%) | 0.3407, 0.0097, 0.0250 | 0.0619 | 0.0018 | 0.0046 | allowed |
| 0.715 | V6 (I p 95%) | C1 (W d 75% and I p 22%) | 2.8454, 1.0152, 0.0171 | 0.5339 | 0.1905 | 0.0032 | allowed |
| 0.729 | V7 (I p 95%) | C1 (W d 75% and I p 22%) | 0.9357, 0.4167, 0.0967 | 0.1790 | 0.0797 | 0.0185 | allowed |
| 0.758 | V1 (I p 89%) | C4 (W d 61% and I p 37%) | 0.0023, 0.1333, 0.0000 | 0.0004 | 0.0265 | 0.0000 | weak |
| 0.782 | V2 (I p 94%) | C2 (W d 68% and I p 29%) | 0.0026, 0.2830, 0.0393 | 0.0005 | 0.0581 | 0.0081 | allowed |
| 0.788 | V1 (I p 89%) | C5 (W d 61% and I p 37%) | 0.9689, 0.4668, 0.1850 | 0.2004 | 0.0965 | 0.0383 | allowed |

At (0, 0, 0.5):

| ΔE (eV) | From | To | r² along x, y, z (Å²) | f along x | f along y | f along z | Kind |
| --- | --- | --- | --- | --- | --- | --- | --- |
| 0.403 | V1 (I p 96%) | C1 (W d 69% and I p 27%) | 15.7406, 19.6366, 0.3139 | 1.6645 | 2.0765 | 0.0332 | allowed |
| 0.535 | V2 (I p 95%) | C1 (W d 69% and I p 27%) | 4.5959, 2.9687, 0.1112 | 0.6453 | 0.4169 | 0.0156 | allowed |
| 0.583 | V1 (I p 96%) | C2 (W d 62% and I p 34%) | 1.4184, 0.5725, 0.1955 | 0.2172 | 0.0877 | 0.0299 | allowed |
| 0.630 | V3 (I p 95%) | C1 (W d 69% and I p 27%) | 0.6465, 1.4245, 0.2572 | 0.1068 | 0.2354 | 0.0425 | allowed |
| 0.644 | V4 (I p 88%) | C1 (W d 69% and I p 27%) | 0.4142, 0.2468, 1.4880 | 0.0700 | 0.0417 | 0.2514 | allowed |
| 0.658 | V1 (I p 96%) | C3 (W d 64% and I p 33%) | 0.2192, 0.4368, 0.1121 | 0.0379 | 0.0755 | 0.0194 | allowed |
| 0.677 | V1 (I p 96%) | C4 (W d 63% and I p 34%) | 0.2691, 1.5513, 0.0183 | 0.0478 | 0.2758 | 0.0032 | allowed |
| 0.716 | V2 (I p 95%) | C2 (W d 62% and I p 34%) | 0.0022, 0.3744, 0.0006 | 0.0004 | 0.0703 | 0.0001 | allowed |
| 0.729 | V1 (I p 96%) | C5 (W d 61% and I p 37%) | 1.1155, 0.5311, 0.0043 | 0.2135 | 0.1016 | 0.0008 | allowed |
| 0.736 | V5 (I p 93%) | C1 (W d 69% and I p 27%) | 0.0078, 0.0012, 0.0406 | 0.0015 | 0.0002 | 0.0078 | weak |
| 0.753 | V1 (I p 96%) | C6 (W d 63% and I p 34%) | 0.6854, 0.3559, 0.0120 | 0.1355 | 0.0704 | 0.0024 | allowed |
| 0.784 | V6 (I p 93%) | C1 (W d 69% and I p 27%) | 0.2716, 0.1264, 0.0498 | 0.0558 | 0.0260 | 0.0103 | allowed |

At (-0.333, 0.333, 0.5):

| ΔE (eV) | From | To | r² along x, y, z (Å²) | f along x | f along y | f along z | Kind |
| --- | --- | --- | --- | --- | --- | --- | --- |
| 0.423 | V1 (I p 91%) | C1 (W d 70% and I p 27%) | 0.2614, 0.1832, 0.0313 | 0.0290 | 0.0204 | 0.0035 | weak |
| 0.587 | V1 (I p 91%) | C2 (W d 67% and I p 30%) | 2.6339, 5.3787, 0.1906 | 0.4057 | 0.8284 | 0.0294 | allowed |
| 0.590 | V2 (I p 92%) | C1 (W d 70% and I p 27%) | 0.0078, 0.1766, 0.0239 | 0.0012 | 0.0274 | 0.0037 | weak |
| 0.638 | V3 (I p 93%) | C1 (W d 70% and I p 27%) | 0.1449, 0.1628, 0.0108 | 0.0243 | 0.0273 | 0.0018 | weak |
| 0.686 | V1 (I p 91%) | C3 (W d 63% and I p 34%) | 0.0087, 0.5394, 0.0430 | 0.0016 | 0.0972 | 0.0077 | allowed |
| 0.723 | V1 (I p 91%) | C4 (W d 61% and I p 36%) | 0.0437, 0.0145, 0.0708 | 0.0083 | 0.0027 | 0.0134 | weak |
| 0.731 | V4 (I p 94%) | C1 (W d 70% and I p 27%) | 0.1494, 0.0112, 0.1018 | 0.0286 | 0.0021 | 0.0195 | weak |
| 0.754 | V2 (I p 92%) | C2 (W d 67% and I p 30%) | 0.0144, 0.4142, 0.1858 | 0.0029 | 0.0820 | 0.0368 | allowed |
| 0.770 | V5 (I p 93%) | C1 (W d 70% and I p 27%) | 0.2427, 0.0974, 0.0341 | 0.0491 | 0.0197 | 0.0069 | weak |
| 0.796 | V1 (I p 91%) | C5 (W d 63% and I p 35%) | 0.7188, 0.6514, 0.0284 | 0.1502 | 0.1361 | 0.0059 | allowed |
| 0.802 | V3 (I p 93%) | C2 (W d 67% and I p 30%) | 0.0548, 0.1103, 0.3389 | 0.0115 | 0.0232 | 0.0713 | allowed |
| 0.818 | V6 (I p 92%) | C1 (W d 70% and I p 27%) | 0.6227, 0.1167, 0.0124 | 0.1336 | 0.0250 | 0.0027 | allowed |

At Γ:

| ΔE (eV) | From | To | r² along x, y, z (Å²) | f along x | f along y | f along z | Kind |
| --- | --- | --- | --- | --- | --- | --- | --- |
| 0.435 | V1 (I p 97%) | C1 (W d 70% and I p 26%) | 14.2823, 18.1870, 0.1268 | 1.6292 | 2.0746 | 0.0145 | allowed |
| 0.539 | V2 (I p 95%) | C1 (W d 70% and I p 26%) | 4.8045, 2.4153, 0.0500 | 0.6794 | 0.3416 | 0.0071 | allowed |
| 0.634 | V1 (I p 97%) | C2 (W d 60% and I p 37%) | 0.6204, 0.1074, 0.0024 | 0.1032 | 0.0179 | 0.0004 | allowed |
| 0.646 | V3 (I p 98%) | C1 (W d 70% and I p 26%) | 1.4944, 1.0882, 0.0069 | 0.2533 | 0.1844 | 0.0012 | allowed |
| 0.661 | V1 (I p 97%) | C3 (W d 65% and I p 32%) | 0.1951, 0.2177, 0.0059 | 0.0339 | 0.0378 | 0.0010 | weak |
| 0.703 | V1 (I p 97%) | C4 (W d 62% and I p 35%) | 0.6115, 1.5057, 0.0239 | 0.1128 | 0.2777 | 0.0044 | allowed |
| 0.725 | V4 (I p 94%) | C1 (W d 70% and I p 26%) | 0.0174, 0.0000, 0.9013 | 0.0033 | 0.0000 | 0.1715 | allowed |
| 0.738 | V2 (I p 95%) | C2 (W d 60% and I p 37%) | 0.0331, 0.5438, 0.0158 | 0.0064 | 0.1053 | 0.0031 | allowed |
| 0.751 | V1 (I p 97%) | C5 (W d 61% and I p 36%) | 0.2664, 0.7902, 0.0020 | 0.0525 | 0.1558 | 0.0004 | allowed |
| 0.765 | V5 (I p 88%) | C1 (W d 70% and I p 26%) | 0.1923, 0.1225, 0.0376 | 0.0386 | 0.0246 | 0.0076 | weak |
| 0.766 | V2 (I p 95%) | C3 (W d 65% and I p 32%) | 0.3511, 0.1069, 0.0013 | 0.0706 | 0.0215 | 0.0003 | allowed |
| 0.780 | V1 (I p 97%) | C6 (W d 61% and I p 36%) | 0.5539, 0.3036, 0.0140 | 0.1134 | 0.0622 | 0.0029 | allowed |

The lowest transition, at (0.5, 0.5, 0.5), goes from I p 89% to W d 75% and I p 22%. It is allowed, with f = 0.236 along x.

#### The spectrum

These are rows of VASP's imaginary part, every 0.1 eV and then every 0.5, on the 3×3×3 mesh, from just under the gap, before any shift.

```
  frequency dependent IMAGINARY DIELECTRIC FUNCTION (independent particle, no local field effects) density-density
     E(ev)      X         Y         Z
    0.100000    0.072287    0.104380    0.006550
    0.200000    0.186408    0.192084    0.015244
    0.300000    0.875034    0.608659    0.030011
    0.400000    4.168756    5.970425    0.188656
    0.500000    9.895843   17.335215    0.633773
    0.600000   11.517310   13.852544    1.223998
    0.700000   16.113993   14.115477    2.354625
    0.800000   14.678468   15.103098    3.458829
    0.900000   11.749160   11.893773    4.688128
    1.000000   10.671264   11.323113    6.224926
    1.100000    9.619766    9.278601    7.526813
    1.200000    7.863944    6.849588    7.411270
    1.300000    6.781391    6.122105    7.473194
    1.400000    6.414646    5.609944    7.773261
    1.500000    5.522080    4.884747    8.403865
    1.600000    4.644428    4.429052    8.940627
    1.700000    4.151047    4.184878    9.885430
    1.800000    3.782427    3.869405   10.076404
    1.900000    3.402336    3.706815    9.389447
    2.000000    2.966897    3.411534    8.109778
    2.100000    2.641397    2.907734    7.030278
    2.200000    2.620461    2.514265    6.475951
    2.300000    2.810747    2.265034    6.388062
    2.400000    2.887696    2.093579    5.832825
    2.500000    2.743448    2.149218    4.428697
    2.600000    2.768926    2.551724    4.030580
    2.700000    2.878500    2.749989    4.335864
    2.800000    3.270192    2.904328    4.383573
    2.900000    3.711985    3.404026    4.638421
    3.000000    4.511645    3.877331    4.824762
    3.100000    5.166907    4.304493    5.079654
    3.200000    6.037858    4.853437    5.292204
    3.300000    7.113057    5.642675    5.834911
    3.400000    7.337338    6.724824    6.662706
    3.500000    7.582265    8.010575    6.867674
    3.600000    8.169441    8.905939    6.775011
    3.700000    8.490581    9.435013    6.946691
    3.800000    8.532282    9.229356    7.021253
    3.900000    7.933327    8.443000    7.320880
    4.000000    7.479719    7.823681    7.701871
    4.100000    7.385393    7.033931    7.914555
    4.200000    6.741486    6.680482    8.068937
    4.300000    6.277834    6.358342    8.110148
    4.400000    6.041296    5.903888    7.547362
    4.500000    5.394402    5.510993    6.815159
    4.600000    4.612853    4.933847    5.995446
    4.700000    4.080839    4.423086    5.407924
    4.800000    3.493736    3.664892    4.617106
    4.900000    2.977550    2.955397    3.704210
    5.000000    2.590246    2.509062    2.955546
    5.100000    2.179401    2.193589    2.395883
    5.200000    1.746717    1.881236    1.903291
    5.300000    1.462343    1.599985    1.440495
    5.400000    1.346358    1.489998    1.160786
    5.500000    1.413002    1.407258    1.124908
    5.600000    1.587901    1.452485    1.204908
    5.700000    1.863770    1.739699    1.327938
    5.800000    2.013202    2.133234    1.552494
    5.900000    2.105533    2.683266    1.888386
    6.000000    2.342086    2.884061    2.346180
    6.100000    2.523941    2.750893    2.622430
    6.200000    2.518645    2.539156    2.694738
    6.300000    2.472500    2.212698    2.662583
    6.400000    2.514516    2.183362    2.562869
    6.500000    2.530940    2.399604    2.525233
    6.600000    2.669418    2.558902    2.626594
    6.700000    2.781124    2.614285    2.597732
    6.800000    2.963437    2.819389    2.543611
    6.900000    3.155740    3.185534    2.577415
    7.000000    3.292472    3.654738    2.821701
    7.100000    3.484468    3.976249    3.234746
    7.200000    3.856417    4.143210    3.595992
    7.300000    4.030556    4.237146    3.780678
    7.400000    4.112400    4.308467    3.916210
    7.500000    4.167891    4.349140    4.232120
    7.600000    4.296966    4.510044    4.524236
    7.700000    4.480417    4.551669    4.623887
    7.800000    4.886417    4.733273    4.848406
    7.900000    5.235711    4.979086    5.252302
    8.000000    5.341810    5.247104    5.410636
    8.100000    5.413245    5.359041    5.370735
    8.200000    5.316732    5.336590    5.183115
    8.300000    5.243909    5.235464    5.018079
    8.400000    5.202860    5.095104    4.999883
    8.500000    5.129121    4.956164    4.995768
    8.600000    5.028184    5.008893    5.080205
    8.700000    4.916123    5.031875    5.126259
    8.800000    4.882106    4.963616    4.935833
    8.900000    4.929283    4.816408    4.864655
    9.000000    4.853326    4.837012    4.658534
    9.100000    4.629719    4.803536    4.504811
    9.200000    4.386579    4.570581    4.390944
    9.300000    4.351723    4.363291    4.190588
    9.400000    4.219345    4.181909    4.108300
    9.500000    4.036184    4.049872    4.034643
    9.600000    3.996078    4.058725    3.973673
    9.700000    3.972904    4.070104    3.892819
    9.800000    3.889777    3.912826    3.845055
    9.900000    3.797702    3.844917    3.816687
   10.000000    3.697997    3.742535    3.796783
   10.100000    3.599193    3.574870    3.768295
   10.200000    3.525731    3.475088    3.655925
   10.300000    3.496218    3.460956    3.508663
   10.500000    3.332044    3.252892    3.370390
   11.000000    2.799241    2.831571    2.700192
   11.500000    2.348949    2.342235    2.247312
   12.000000    1.985105    1.921957    1.900565
   12.500000    1.693519    1.752683    1.663821
   13.000000    1.710767    1.670219    1.612985
   13.500000    1.384170    1.402332    1.378430
   14.000000    1.067660    1.043806    0.975059
   14.500000    0.864520    0.867076    0.795902
   15.000000    0.811648    0.796576    0.782747
   15.500000    0.729678    0.712043    0.738250
   16.000000    0.589045    0.652114    0.575975
   16.500000    0.485088    0.498323    0.474059
   17.000000    0.442571    0.426993    0.432755
   17.500000    0.393698    0.383641    0.388289
   18.000000    0.361353    0.351267    0.338627
   18.500000    0.314202    0.309056    0.297557
   19.000000    0.269696    0.273910    0.270469
   19.500000    0.246010    0.247060    0.234683
   20.000000    0.218818    0.221650    0.221650
   20.500000    0.196754    0.199549    0.194941
   21.000000    0.184697    0.182185    0.177757
   21.500000    0.162209    0.162443    0.157069
   22.000000    0.150261    0.148207    0.144143
   22.500000    0.131140    0.128688    0.130027
```

Every transition under 30 eV was moved up by the 0.266 eV that brings the gap to HSE06's, with its dipole kept, and ε₁ was found again. That takes the mean static permittivity from 14.74 to 12.35, with principal values from 10.20 to 14.76.

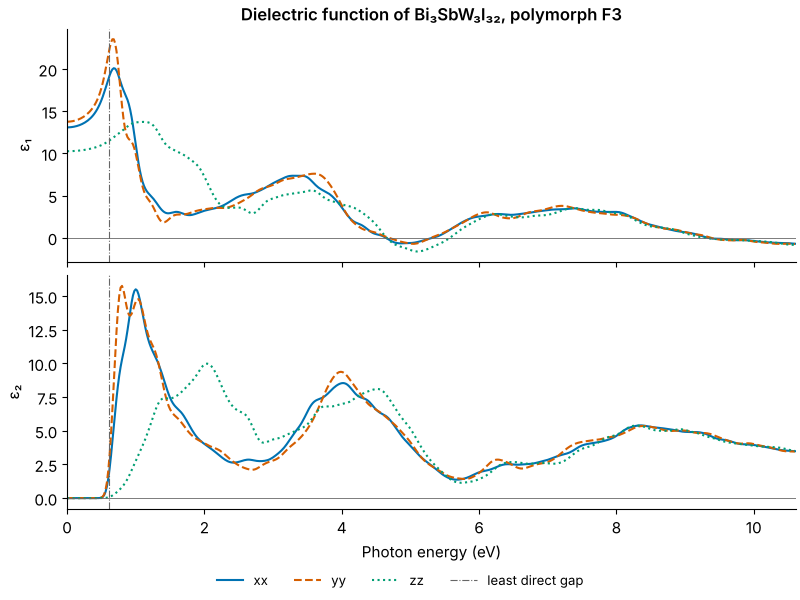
The real (top) and imaginary (bottom) diagonal parts of the dielectric tensor from independent transitions in r²SCAN+rVV10, moved up by 0.27 eV to HSE06's gap, smoothed by 0.05 eV.

The table gives the tensor that results, in the axes above, each value as a mean over 0.02 eV. The complex index is n + ik = √ε, the absorption coefficient is α = 4πk/λ, and the reflectance face on is |(√ε − 1)/(√ε + 1)|². In the table n, k and α are those of the mean of the tensor's diagonal, and R is the mean over its three principal polarisations.

| Energy (eV) | ε₁ xx | ε₁ yy | ε₁ zz | ε₁ xy | ε₁ xz | ε₁ yz | ε₂ xx | ε₂ yy | ε₂ zz | ε₂ xy | ε₂ xz | ε₂ yz | n | k | α (1/µm) | R (%) |
| --- | --- | --- | --- | --- | --- | --- | --- | --- | --- | --- | --- | --- | --- | --- | --- | --- |
| 0.0 | 13.06 | 13.73 | 10.25 | 1.29 | -0.11 | -0.39 | 0.00 | 0.00 | 0.00 | 0.00 | 0.00 | 0.00 | 3.514 | 0.000 | 0.00 | 30.8 |
| 0.1 | 13.14 | 13.83 | 10.27 | 1.31 | -0.11 | -0.40 | 0.00 | 0.00 | 0.00 | 0.00 | 0.00 | 0.00 | 3.523 | 0.000 | 0.00 | 30.9 |
| 0.2 | 13.38 | 14.12 | 10.34 | 1.39 | -0.10 | -0.40 | 0.00 | 0.00 | 0.00 | 0.00 | 0.00 | 0.00 | 3.551 | 0.000 | 0.00 | 31.2 |
| 0.3 | 13.84 | 14.66 | 10.47 | 1.53 | -0.07 | -0.41 | 0.00 | 0.00 | 0.00 | 0.00 | 0.00 | 0.00 | 3.604 | 0.000 | 0.00 | 31.7 |
| 0.4 | 14.64 | 15.62 | 10.66 | 1.78 | -0.02 | -0.42 | 0.00 | 0.00 | 0.00 | 0.00 | 0.00 | 0.00 | 3.693 | 0.000 | 0.00 | 32.6 |
| 0.5 | 16.15 | 17.45 | 10.95 | 2.31 | 0.08 | -0.44 | 0.00 | 0.00 | 0.00 | 0.00 | 0.00 | 0.00 | 3.854 | 0.000 | 0.00 | 34.1 |
| 0.6 | 18.80 | 21.64 | 11.41 | 4.22 | 0.27 | -0.40 | 0.00 | 0.00 | 0.00 | 0.00 | 0.00 | 0.00 | 4.157 | 0.000 | 0.00 | 36.5 |
| 0.7 | 20.83 | 25.07 | 12.04 | 5.69 | 0.38 | -0.55 | 6.52 | 10.85 | 0.31 | 5.45 | 0.64 | 0.28 | 4.444 | 0.663 | 4.70 | 39.4 |
| 0.8 | 17.50 | 14.49 | 12.64 | -1.58 | -0.25 | -1.00 | 10.53 | 17.37 | 0.79 | 8.31 | 0.88 | 0.10 | 4.035 | 1.185 | 9.61 | 40.7 |
| 0.9 | 16.55 | 11.53 | 13.37 | -4.95 | -0.31 | -1.20 | 12.98 | 12.51 | 1.55 | 3.73 | 0.64 | -0.26 | 3.893 | 1.158 | 10.56 | 40.1 |
| 1.0 | 10.84 | 10.49 | 13.70 | -4.63 | -0.49 | -1.12 | 16.33 | 15.13 | 2.79 | -0.26 | 0.83 | -0.93 | 3.742 | 1.526 | 15.46 | 41.3 |
| 1.1 | 6.17 | 5.45 | 13.74 | -1.73 | -0.82 | -0.50 | 13.62 | 14.05 | 3.87 | -1.70 | 0.68 | -1.21 | 3.312 | 1.587 | 17.69 | 39.8 |
| 1.2 | 5.13 | 4.48 | 13.70 | -0.37 | -0.83 | -0.05 | 11.29 | 11.59 | 5.19 | -0.79 | 0.41 | -0.92 | 3.157 | 1.482 | 18.03 | 37.8 |
| 1.3 | 4.18 | 2.80 | 12.98 | -0.43 | -0.71 | -0.18 | 10.44 | 10.91 | 6.83 | -0.23 | 0.55 | -0.74 | 3.014 | 1.558 | 20.53 | 37.6 |
| 1.4 | 3.00 | 1.55 | 11.35 | -0.26 | -1.12 | -0.02 | 8.98 | 8.23 | 7.53 | -0.42 | 0.74 | -1.06 | 2.748 | 1.500 | 21.28 | 35.3 |
| 1.5 | 2.85 | 2.37 | 10.61 | 0.08 | -1.51 | 0.57 | 7.32 | 6.41 | 7.33 | -0.08 | 0.38 | -0.84 | 2.652 | 1.324 | 20.13 | 31.8 |
| 1.6 | 3.16 | 2.81 | 10.22 | -0.17 | -1.58 | 0.56 | 6.68 | 6.02 | 7.59 | 0.19 | 0.08 | -0.31 | 2.650 | 1.276 | 20.69 | 30.5 |
| 1.7 | 2.77 | 2.70 | 9.85 | -0.33 | -1.68 | 0.41 | 6.16 | 5.38 | 8.03 | -0.01 | -0.29 | -0.13 | 2.588 | 1.260 | 21.72 | 29.4 |
| 1.8 | 2.62 | 2.95 | 9.24 | -0.14 | -1.51 | 0.26 | 5.20 | 4.70 | 8.58 | -0.16 | -0.64 | 0.04 | 2.533 | 1.216 | 22.19 | 27.5 |
| 1.9 | 2.92 | 3.24 | 8.67 | -0.02 | -1.36 | 0.02 | 4.43 | 4.33 | 9.19 | -0.05 | -0.78 | 0.04 | 2.520 | 1.188 | 22.87 | 26.1 |
| 2.0 | 3.21 | 3.36 | 7.29 | -0.01 | -1.28 | -0.04 | 4.02 | 4.07 | 10.06 | -0.01 | -0.97 | -0.10 | 2.473 | 1.223 | 24.80 | 25.5 |
| 2.1 | 3.39 | 3.52 | 5.50 | 0.03 | -1.09 | -0.02 | 3.66 | 3.80 | 9.90 | 0.03 | -1.20 | -0.07 | 2.371 | 1.220 | 25.97 | 24.5 |
| 2.2 | 3.56 | 3.55 | 4.08 | 0.00 | -0.82 | -0.09 | 3.25 | 3.64 | 8.94 | 0.09 | -1.27 | -0.09 | 2.258 | 1.169 | 26.06 | 23.3 |
| 2.3 | 3.91 | 3.50 | 3.53 | 0.01 | -0.64 | -0.11 | 2.83 | 3.24 | 7.71 | 0.07 | -1.29 | -0.10 | 2.180 | 1.054 | 24.56 | 21.6 |
| 2.4 | 4.44 | 3.72 | 3.54 | 0.03 | -0.48 | -0.18 | 2.61 | 2.77 | 6.83 | 0.11 | -1.20 | -0.12 | 2.183 | 0.931 | 22.65 | 20.5 |
| 2.5 | 4.91 | 4.10 | 3.62 | 0.06 | -0.58 | -0.30 | 2.68 | 2.41 | 6.44 | 0.16 | -1.24 | -0.24 | 2.225 | 0.863 | 21.88 | 20.2 |
| 2.6 | 5.14 | 4.55 | 3.31 | -0.06 | -0.34 | -0.17 | 2.87 | 2.21 | 6.29 | 0.32 | -1.63 | -0.52 | 2.246 | 0.843 | 22.21 | 20.6 |
| 2.7 | 5.21 | 5.10 | 2.73 | -0.30 | 0.26 | 0.14 | 2.83 | 2.05 | 5.33 | 0.16 | -1.40 | -0.44 | 2.221 | 0.767 | 20.98 | 20.5 |
| 2.8 | 5.55 | 5.73 | 3.39 | -0.20 | 0.12 | 0.12 | 2.73 | 2.29 | 4.15 | -0.07 | -0.97 | -0.20 | 2.308 | 0.663 | 18.80 | 19.8 |
| 2.9 | 5.96 | 5.98 | 4.36 | -0.06 | -0.06 | 0.00 | 2.77 | 2.63 | 4.11 | -0.09 | -1.11 | -0.22 | 2.422 | 0.654 | 19.23 | 20.6 |
| 3.0 | 6.48 | 6.24 | 4.65 | 0.01 | 0.11 | 0.01 | 3.00 | 2.78 | 4.40 | -0.07 | -1.25 | -0.21 | 2.500 | 0.679 | 20.63 | 21.8 |
| 3.1 | 6.86 | 6.70 | 4.93 | 0.08 | 0.22 | -0.10 | 3.42 | 3.02 | 4.43 | -0.07 | -1.27 | -0.23 | 2.580 | 0.702 | 22.07 | 22.9 |
| 3.2 | 7.28 | 6.98 | 5.14 | 0.14 | 0.53 | -0.15 | 3.97 | 3.62 | 4.73 | -0.03 | -1.38 | -0.42 | 2.657 | 0.773 | 25.07 | 24.4 |
| 3.3 | 7.35 | 7.06 | 5.25 | 0.24 | 0.84 | 0.09 | 4.80 | 4.02 | 4.91 | -0.03 | -1.06 | -0.60 | 2.697 | 0.848 | 28.37 | 25.4 |
| 3.4 | 7.35 | 7.28 | 5.33 | 0.43 | 0.78 | 0.29 | 5.39 | 4.49 | 5.16 | 0.14 | -0.78 | -0.46 | 2.738 | 0.916 | 31.56 | 26.3 |
| 3.5 | 7.26 | 7.50 | 5.55 | 0.33 | 0.71 | 0.30 | 6.45 | 5.10 | 5.42 | 0.49 | -0.76 | -0.33 | 2.792 | 1.013 | 35.92 | 27.6 |
| 3.6 | 6.36 | 7.61 | 5.65 | 0.09 | 0.84 | 0.24 | 7.26 | 5.98 | 6.14 | 0.58 | -0.75 | -0.29 | 2.805 | 1.152 | 42.02 | 29.2 |
| 3.7 | 5.69 | 7.47 | 5.04 | -0.11 | 0.92 | 0.31 | 7.37 | 7.16 | 6.84 | 0.59 | -0.51 | -0.42 | 2.777 | 1.283 | 48.10 | 30.4 |
| 3.8 | 5.34 | 6.63 | 4.43 | -0.24 | 0.82 | 0.58 | 7.75 | 8.34 | 6.78 | 0.50 | -0.43 | -0.36 | 2.725 | 1.399 | 53.88 | 31.3 |
| 3.9 | 4.62 | 5.41 | 4.26 | -0.37 | 0.87 | 0.75 | 8.30 | 9.17 | 6.84 | 0.49 | -0.41 | -0.04 | 2.661 | 1.523 | 60.19 | 32.3 |
| 4.0 | 3.63 | 3.82 | 3.95 | -0.53 | 1.02 | 0.51 | 8.59 | 9.48 | 7.01 | 0.31 | -0.31 | 0.40 | 2.548 | 1.640 | 66.50 | 33.4 |
| 4.1 | 2.42 | 2.36 | 3.75 | -0.50 | 1.08 | 0.10 | 8.42 | 8.95 | 7.07 | 0.16 | 0.05 | 0.28 | 2.395 | 1.701 | 70.68 | 33.8 |
| 4.2 | 1.74 | 1.60 | 3.51 | -0.61 | 0.78 | 0.11 | 7.68 | 8.23 | 7.47 | 0.11 | 0.34 | 0.14 | 2.281 | 1.708 | 72.72 | 33.7 |
| 4.3 | 1.52 | 0.98 | 2.96 | -0.66 | 0.46 | 0.05 | 7.44 | 7.52 | 7.75 | -0.29 | 0.24 | 0.12 | 2.192 | 1.727 | 75.26 | 33.8 |
| 4.4 | 0.80 | 0.81 | 2.34 | -0.24 | 0.44 | 0.06 | 7.22 | 6.89 | 7.97 | -0.44 | 0.06 | 0.01 | 2.097 | 1.755 | 78.26 | 34.1 |
| 4.5 | 0.37 | 0.59 | 1.58 | -0.14 | 0.58 | 0.18 | 6.51 | 6.57 | 8.13 | -0.33 | 0.00 | 0.04 | 1.996 | 1.771 | 80.76 | 34.3 |
| 4.6 | 0.24 | 0.25 | 0.47 | 0.06 | 0.76 | 0.10 | 6.24 | 6.24 | 8.02 | -0.34 | 0.28 | 0.18 | 1.892 | 1.806 | 84.18 | 34.9 |
| 4.7 | -0.33 | -0.05 | -0.42 | 0.16 | 0.45 | -0.05 | 5.87 | 5.76 | 7.31 | -0.14 | 0.63 | 0.10 | 1.740 | 1.815 | 86.46 | 35.6 |
| 4.8 | -0.68 | -0.35 | -0.95 | 0.14 | 0.01 | 0.01 | 5.11 | 5.34 | 6.49 | 0.02 | 0.50 | -0.02 | 1.584 | 1.781 | 86.62 | 35.6 |
| 4.9 | -0.66 | -0.54 | -1.14 | 0.00 | -0.03 | 0.10 | 4.41 | 4.75 | 5.78 | 0.12 | 0.19 | 0.08 | 1.459 | 1.706 | 84.73 | 34.7 |
| 5.0 | -0.65 | -0.73 | -1.47 | -0.13 | 0.01 | -0.08 | 3.89 | 4.19 | 5.19 | 0.04 | 0.14 | 0.15 | 1.336 | 1.655 | 83.87 | 34.5 |
| 5.1 | -0.53 | -0.71 | -1.69 | -0.07 | -0.02 | -0.14 | 3.30 | 3.39 | 4.28 | -0.09 | 0.03 | -0.03 | 1.185 | 1.543 | 79.77 | 33.4 |
| 5.2 | -0.30 | -0.37 | -1.52 | 0.01 | 0.08 | -0.05 | 2.83 | 2.77 | 3.42 | -0.05 | -0.06 | -0.11 | 1.087 | 1.383 | 72.89 | 30.4 |
| 5.3 | -0.08 | 0.00 | -1.18 | 0.00 | 0.15 | -0.02 | 2.46 | 2.40 | 2.74 | -0.01 | 0.00 | -0.10 | 1.036 | 1.223 | 65.68 | 26.6 |
| 5.4 | 0.15 | 0.29 | -0.82 | 0.00 | 0.11 | 0.02 | 2.03 | 2.09 | 2.23 | -0.01 | 0.01 | -0.14 | 0.999 | 1.060 | 58.03 | 22.4 |
| 5.5 | 0.56 | 0.63 | -0.44 | 0.00 | 0.12 | 0.11 | 1.63 | 1.77 | 1.73 | 0.01 | -0.03 | -0.12 | 0.994 | 0.859 | 47.89 | 16.7 |
| 5.6 | 1.07 | 1.09 | 0.12 | 0.03 | 0.19 | 0.12 | 1.40 | 1.54 | 1.31 | 0.01 | -0.01 | -0.04 | 1.088 | 0.652 | 36.98 | 10.6 |
| 5.7 | 1.59 | 1.50 | 0.76 | 0.01 | 0.17 | 0.09 | 1.35 | 1.46 | 1.12 | 0.10 | 0.08 | -0.01 | 1.250 | 0.525 | 30.33 | 6.9 |
| 5.8 | 2.03 | 1.94 | 1.32 | -0.08 | 0.07 | 0.07 | 1.46 | 1.40 | 1.16 | 0.06 | 0.08 | 0.00 | 1.411 | 0.475 | 27.92 | 6.6 |
| 5.9 | 2.38 | 2.47 | 1.76 | -0.04 | 0.06 | 0.09 | 1.68 | 1.52 | 1.23 | 0.00 | 0.01 | 0.03 | 1.558 | 0.474 | 28.32 | 7.9 |
| 6.0 | 2.52 | 2.84 | 2.20 | 0.00 | 0.07 | 0.00 | 1.94 | 1.86 | 1.40 | 0.02 | 0.00 | 0.09 | 1.669 | 0.519 | 31.56 | 9.7 |
| 6.1 | 2.60 | 3.06 | 2.55 | 0.01 | 0.07 | -0.10 | 2.03 | 2.32 | 1.64 | 0.10 | -0.03 | -0.02 | 1.750 | 0.571 | 35.28 | 11.2 |
| 6.2 | 2.78 | 2.86 | 2.82 | -0.12 | 0.10 | -0.01 | 2.18 | 2.82 | 2.05 | 0.12 | -0.03 | -0.11 | 1.802 | 0.653 | 41.00 | 12.9 |
| 6.3 | 2.82 | 2.46 | 2.77 | -0.14 | 0.09 | 0.03 | 2.42 | 2.87 | 2.48 | 0.01 | 0.01 | -0.07 | 1.791 | 0.723 | 46.17 | 13.9 |
| 6.4 | 2.73 | 2.30 | 2.59 | -0.09 | 0.02 | 0.05 | 2.54 | 2.69 | 2.65 | 0.01 | -0.04 | -0.07 | 1.760 | 0.746 | 48.40 | 13.9 |
| 6.5 | 2.70 | 2.28 | 2.46 | -0.13 | 0.08 | 0.07 | 2.49 | 2.41 | 2.69 | -0.03 | -0.14 | -0.02 | 1.735 | 0.729 | 48.06 | 13.4 |
| 6.6 | 2.82 | 2.59 | 2.39 | -0.05 | 0.17 | -0.01 | 2.48 | 2.16 | 2.63 | -0.09 | -0.12 | 0.00 | 1.754 | 0.691 | 46.21 | 13.0 |
| 6.7 | 2.90 | 2.97 | 2.45 | 0.02 | 0.20 | -0.06 | 2.53 | 2.26 | 2.54 | -0.03 | -0.05 | -0.08 | 1.798 | 0.679 | 46.10 | 13.3 |
| 6.8 | 3.05 | 3.13 | 2.61 | -0.02 | 0.16 | 0.01 | 2.57 | 2.47 | 2.57 | 0.03 | -0.01 | -0.18 | 1.845 | 0.687 | 47.35 | 13.9 |
| 6.9 | 3.16 | 3.22 | 2.63 | -0.07 | 0.16 | 0.12 | 2.71 | 2.57 | 2.63 | 0.02 | -0.02 | -0.15 | 1.871 | 0.705 | 49.31 | 14.4 |
| 7.0 | 3.28 | 3.44 | 2.70 | -0.05 | 0.16 | 0.15 | 2.83 | 2.66 | 2.58 | -0.03 | 0.01 | -0.07 | 1.907 | 0.705 | 50.02 | 14.8 |
| 7.1 | 3.36 | 3.69 | 2.90 | 0.00 | 0.13 | 0.13 | 3.04 | 2.93 | 2.53 | -0.01 | 0.02 | -0.03 | 1.959 | 0.724 | 52.09 | 15.6 |
| 7.2 | 3.36 | 3.81 | 3.21 | -0.01 | 0.09 | 0.10 | 3.22 | 3.35 | 2.64 | 0.06 | -0.01 | -0.01 | 2.010 | 0.763 | 55.71 | 16.6 |
| 7.3 | 3.41 | 3.69 | 3.48 | -0.11 | 0.12 | 0.09 | 3.32 | 3.78 | 2.94 | 0.08 | -0.06 | -0.03 | 2.048 | 0.818 | 60.50 | 17.7 |
| 7.4 | 3.52 | 3.45 | 3.53 | -0.18 | 0.16 | 0.13 | 3.63 | 4.06 | 3.39 | -0.02 | -0.05 | -0.01 | 2.072 | 0.891 | 66.82 | 19.0 |
| 7.5 | 3.34 | 3.22 | 3.38 | -0.08 | 0.16 | 0.11 | 3.94 | 4.18 | 3.68 | -0.11 | -0.02 | 0.04 | 2.056 | 0.957 | 72.71 | 19.8 |
| 7.6 | 3.17 | 3.07 | 3.28 | -0.03 | 0.13 | 0.06 | 4.05 | 4.26 | 3.81 | -0.07 | -0.03 | 0.04 | 2.038 | 0.991 | 76.32 | 20.2 |
| 7.7 | 3.08 | 2.94 | 3.32 | -0.05 | 0.16 | 0.03 | 4.12 | 4.32 | 4.00 | -0.05 | -0.09 | 0.00 | 2.037 | 1.018 | 79.48 | 20.6 |
| 7.8 | 3.05 | 2.89 | 3.24 | -0.05 | 0.25 | 0.07 | 4.21 | 4.40 | 4.36 | -0.11 | -0.08 | -0.01 | 2.045 | 1.057 | 83.57 | 21.3 |
| 7.9 | 3.04 | 2.76 | 2.99 | 0.07 | 0.31 | 0.04 | 4.36 | 4.54 | 4.58 | -0.09 | 0.00 | 0.01 | 2.036 | 1.103 | 88.32 | 22.0 |
| 8.0 | 3.08 | 2.72 | 2.88 | 0.04 | 0.28 | 0.02 | 4.59 | 4.59 | 4.67 | 0.03 | 0.09 | -0.03 | 2.043 | 1.130 | 91.66 | 22.5 |
| 8.1 | 2.93 | 2.66 | 2.82 | -0.04 | 0.24 | 0.09 | 5.03 | 4.81 | 4.98 | 0.01 | 0.15 | -0.05 | 2.060 | 1.200 | 98.50 | 23.7 |
| 8.2 | 2.53 | 2.52 | 2.43 | -0.04 | 0.15 | 0.09 | 5.26 | 5.06 | 5.35 | -0.07 | 0.17 | 0.02 | 2.035 | 1.283 | 106.64 | 25.0 |
| 8.3 | 2.19 | 2.20 | 1.95 | 0.04 | 0.08 | 0.08 | 5.40 | 5.31 | 5.39 | -0.06 | 0.12 | 0.00 | 1.986 | 1.352 | 113.71 | 26.1 |
| 8.4 | 1.77 | 1.80 | 1.56 | 0.02 | 0.06 | 0.09 | 5.40 | 5.38 | 5.33 | -0.04 | 0.03 | 0.04 | 1.917 | 1.400 | 119.21 | 26.8 |
| 8.5 | 1.52 | 1.47 | 1.31 | 0.04 | 0.16 | 0.04 | 5.28 | 5.30 | 5.11 | -0.05 | -0.07 | 0.06 | 1.851 | 1.412 | 121.62 | 26.9 |
| 8.6 | 1.32 | 1.23 | 1.25 | 0.10 | 0.31 | 0.02 | 5.24 | 5.19 | 5.00 | -0.05 | 0.02 | 0.02 | 1.812 | 1.420 | 123.76 | 27.0 |
| 8.7 | 1.11 | 1.05 | 1.14 | 0.16 | 0.27 | 0.04 | 5.17 | 5.03 | 5.00 | 0.05 | 0.14 | 0.02 | 1.772 | 1.429 | 125.99 | 27.2 |
| 8.8 | 0.92 | 1.03 | 1.04 | 0.09 | 0.25 | -0.03 | 5.10 | 4.97 | 5.01 | 0.15 | 0.17 | 0.01 | 1.749 | 1.436 | 128.12 | 27.3 |
| 8.9 | 0.74 | 0.89 | 0.85 | -0.01 | 0.23 | 0.01 | 4.98 | 5.02 | 5.13 | 0.19 | 0.24 | -0.08 | 1.724 | 1.464 | 132.06 | 27.9 |
| 9.0 | 0.65 | 0.67 | 0.49 | -0.13 | 0.12 | 0.11 | 4.91 | 5.03 | 5.07 | 0.11 | 0.28 | -0.08 | 1.680 | 1.490 | 135.90 | 28.5 |
| 9.1 | 0.53 | 0.44 | 0.32 | -0.08 | 0.07 | 0.14 | 4.91 | 4.90 | 4.92 | -0.01 | 0.22 | 0.04 | 1.637 | 1.500 | 138.32 | 28.9 |
| 9.2 | 0.31 | 0.37 | 0.09 | 0.02 | 0.08 | 0.04 | 4.91 | 4.81 | 4.81 | 0.03 | 0.21 | 0.09 | 1.598 | 1.515 | 141.29 | 29.4 |
| 9.3 | 0.05 | 0.19 | -0.04 | -0.02 | 0.06 | -0.02 | 4.79 | 4.85 | 4.59 | 0.11 | 0.23 | 0.05 | 1.550 | 1.530 | 144.18 | 29.9 |
| 9.4 | -0.13 | -0.09 | -0.11 | -0.07 | 0.01 | -0.04 | 4.53 | 4.72 | 4.47 | 0.07 | 0.24 | -0.05 | 1.494 | 1.530 | 145.77 | 30.2 |
| 9.5 | -0.11 | -0.24 | -0.23 | -0.05 | -0.02 | 0.07 | 4.36 | 4.49 | 4.31 | 0.09 | 0.21 | -0.12 | 1.449 | 1.514 | 145.74 | 30.0 |
| 9.6 | -0.20 | -0.30 | -0.23 | -0.13 | -0.04 | 0.16 | 4.32 | 4.30 | 4.15 | 0.10 | 0.17 | -0.03 | 1.418 | 1.501 | 146.09 | 30.0 |
| 9.7 | -0.31 | -0.33 | -0.25 | -0.17 | -0.02 | 0.14 | 4.14 | 4.13 | 4.09 | 0.05 | 0.14 | 0.04 | 1.385 | 1.488 | 146.28 | 29.9 |
| 9.8 | -0.28 | -0.27 | -0.29 | -0.19 | -0.04 | 0.09 | 4.01 | 4.02 | 4.01 | -0.01 | 0.18 | 0.10 | 1.369 | 1.467 | 145.71 | 29.5 |
| 9.9 | -0.29 | -0.29 | -0.34 | -0.15 | -0.09 | 0.03 | 3.99 | 4.09 | 3.95 | -0.08 | 0.12 | 0.09 | 1.363 | 1.472 | 147.72 | 29.7 |
| 10.0 | -0.39 | -0.48 | -0.39 | -0.11 | -0.04 | -0.01 | 3.95 | 4.02 | 3.88 | -0.11 | 0.07 | 0.04 | 1.333 | 1.482 | 150.19 | 30.2 |
| 10.1 | -0.48 | -0.54 | -0.42 | -0.04 | 0.00 | 0.02 | 3.87 | 3.88 | 3.83 | -0.11 | 0.11 | -0.02 | 1.306 | 1.478 | 151.33 | 30.4 |
| 10.2 | -0.56 | -0.62 | -0.48 | -0.01 | -0.05 | 0.07 | 3.76 | 3.82 | 3.81 | -0.04 | 0.14 | 0.01 | 1.282 | 1.481 | 153.13 | 30.7 |
| 10.3 | -0.60 | -0.73 | -0.57 | -0.05 | -0.08 | 0.06 | 3.67 | 3.68 | 3.79 | -0.02 | 0.11 | 0.04 | 1.252 | 1.483 | 154.83 | 31.1 |
| 10.4 | -0.63 | -0.74 | -0.71 | -0.09 | -0.08 | 0.05 | 3.55 | 3.52 | 3.74 | -0.04 | 0.07 | 0.07 | 1.220 | 1.477 | 155.68 | 31.4 |
| 10.5 | -0.64 | -0.70 | -0.82 | -0.06 | -0.07 | -0.02 | 3.52 | 3.46 | 3.60 | -0.09 | 0.05 | 0.04 | 1.200 | 1.470 | 156.45 | 31.5 |
| 10.6 | -0.74 | -0.77 | -0.86 | -0.02 | -0.04 | 0.03 | 3.47 | 3.46 | 3.48 | -0.09 | 0.04 | -0.03 | 1.177 | 1.475 | 158.45 | 31.9 |
| 11.0 | -0.95 | -0.93 | -1.10 | 0.05 | -0.02 | 0.10 | 3.07 | 3.00 | 3.01 | -0.03 | 0.02 | 0.05 | 1.047 | 1.446 | 161.25 | 33.3 |
| 11.5 | -1.05 | -1.07 | -1.16 | 0.01 | -0.04 | -0.01 | 2.58 | 2.57 | 2.49 | -0.03 | 0.06 | 0.05 | 0.916 | 1.390 | 161.96 | 34.6 |
| 12.0 | -1.01 | -1.03 | -1.00 | -0.01 | -0.01 | -0.04 | 2.14 | 2.10 | 2.10 | -0.02 | 0.00 | 0.05 | 0.815 | 1.296 | 157.65 | 34.5 |
| 12.5 | -0.93 | -0.86 | -0.89 | 0.02 | -0.01 | 0.01 | 1.83 | 1.80 | 1.72 | -0.02 | 0.03 | 0.02 | 0.742 | 1.201 | 152.17 | 33.7 |
| 13.0 | -0.76 | -0.77 | -0.81 | -0.03 | -0.04 | 0.01 | 1.70 | 1.69 | 1.60 | -0.03 | 0.02 | 0.02 | 0.726 | 1.144 | 150.70 | 32.3 |
| 13.5 | -0.90 | -0.90 | -0.85 | 0.02 | -0.05 | 0.00 | 1.51 | 1.51 | 1.48 | -0.01 | -0.04 | 0.03 | 0.655 | 1.145 | 156.69 | 35.3 |
| 14.0 | -0.90 | -0.88 | -0.90 | 0.01 | 0.00 | -0.03 | 1.16 | 1.20 | 1.08 | -0.01 | 0.00 | 0.01 | 0.529 | 1.084 | 153.79 | 39.8 |
| 14.5 | -0.70 | -0.69 | -0.67 | 0.01 | -0.02 | -0.02 | 0.95 | 0.96 | 0.88 | -0.01 | 0.02 | 0.00 | 0.485 | 0.960 | 141.07 | 37.9 |
| 15.0 | -0.52 | -0.54 | -0.51 | 0.01 | 0.00 | 0.01 | 0.83 | 0.85 | 0.82 | -0.01 | -0.01 | -0.02 | 0.480 | 0.868 | 131.97 | 34.8 |
| 15.5 | -0.46 | -0.46 | -0.44 | 0.00 | 0.02 | 0.00 | 0.76 | 0.76 | 0.76 | 0.00 | -0.02 | 0.01 | 0.464 | 0.816 | 128.22 | 33.9 |
| 16.0 | -0.43 | -0.37 | -0.42 | 0.02 | -0.01 | 0.00 | 0.72 | 0.68 | 0.64 | 0.02 | -0.01 | 0.00 | 0.438 | 0.774 | 125.51 | 34.4 |
| 16.5 | -0.33 | -0.35 | -0.32 | -0.01 | 0.00 | 0.00 | 0.53 | 0.55 | 0.51 | 0.00 | 0.00 | 0.01 | 0.384 | 0.695 | 116.15 | 36.0 |
| 17.0 | -0.22 | -0.24 | -0.21 | 0.00 | -0.01 | 0.00 | 0.45 | 0.46 | 0.45 | 0.00 | 0.00 | 0.00 | 0.376 | 0.605 | 104.31 | 33.5 |
| 17.5 | -0.13 | -0.14 | -0.13 | -0.01 | 0.00 | 0.00 | 0.42 | 0.41 | 0.40 | -0.01 | 0.00 | 0.00 | 0.386 | 0.531 | 94.15 | 29.9 |
| 18.0 | -0.07 | -0.07 | -0.07 | 0.00 | -0.01 | 0.00 | 0.38 | 0.37 | 0.37 | 0.00 | 0.00 | 0.01 | 0.392 | 0.473 | 86.35 | 27.4 |
| 18.5 | -0.02 | -0.01 | -0.01 | 0.01 | -0.01 | 0.00 | 0.33 | 0.32 | 0.32 | 0.00 | 0.00 | 0.00 | 0.395 | 0.411 | 77.07 | 25.3 |
| 19.0 | 0.04 | 0.04 | 0.05 | 0.00 | 0.00 | 0.00 | 0.29 | 0.29 | 0.29 | 0.00 | 0.00 | 0.00 | 0.413 | 0.352 | 67.86 | 22.1 |
| 19.5 | 0.10 | 0.10 | 0.10 | 0.00 | 0.00 | 0.00 | 0.26 | 0.26 | 0.25 | 0.00 | 0.00 | 0.00 | 0.432 | 0.298 | 58.91 | 19.2 |
| 20.0 | 0.15 | 0.14 | 0.16 | 0.00 | 0.00 | 0.00 | 0.23 | 0.23 | 0.23 | 0.00 | 0.00 | 0.00 | 0.461 | 0.249 | 50.47 | 16.1 |
| 20.5 | 0.19 | 0.19 | 0.20 | 0.00 | 0.00 | 0.00 | 0.21 | 0.21 | 0.21 | 0.00 | 0.00 | 0.00 | 0.489 | 0.215 | 44.61 | 13.6 |
| 21.0 | 0.24 | 0.23 | 0.24 | 0.00 | 0.00 | 0.00 | 0.19 | 0.19 | 0.19 | 0.00 | 0.00 | 0.00 | 0.519 | 0.184 | 39.23 | 11.3 |
| 21.5 | 0.27 | 0.26 | 0.27 | 0.00 | 0.00 | 0.00 | 0.17 | 0.17 | 0.17 | 0.00 | 0.00 | 0.00 | 0.541 | 0.160 | 34.87 | 9.8 |
| 22.0 | 0.30 | 0.30 | 0.31 | 0.00 | 0.00 | 0.00 | 0.15 | 0.16 | 0.14 | 0.00 | 0.00 | 0.00 | 0.566 | 0.134 | 29.86 | 8.3 |
| 22.5 | 0.33 | 0.33 | 0.34 | 0.00 | 0.00 | 0.00 | 0.14 | 0.14 | 0.14 | 0.00 | 0.00 | 0.00 | 0.587 | 0.118 | 27.02 | 7.3 |
| 23.0 | 0.36 | 0.36 | 0.36 | 0.00 | 0.00 | 0.00 | 0.12 | 0.12 | 0.12 | 0.00 | 0.00 | 0.00 | 0.607 | 0.101 | 23.56 | 6.3 |

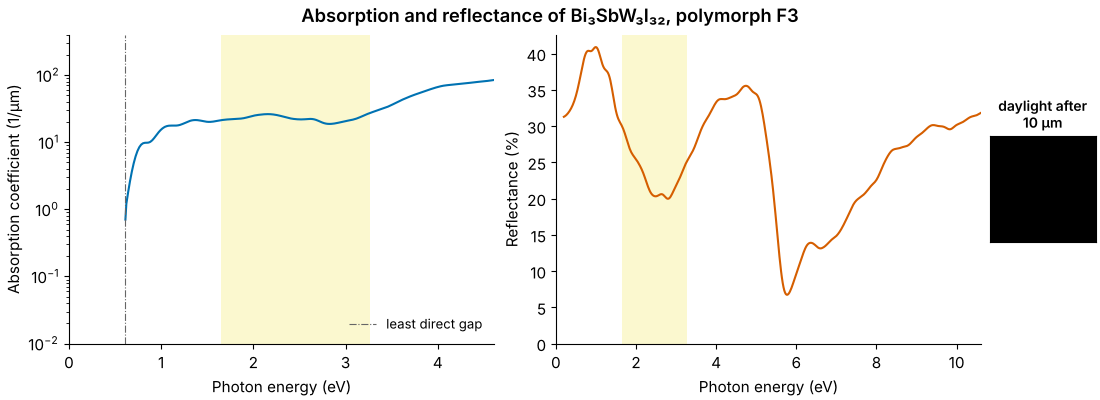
The absorption coefficient of the mean permittivity (left), and the reflectance face on as a mean over polarisations, smoothed by 0.05 eV (middle), moved up by 0.27 eV to HSE06's gap. Yellow marks the visible range. The square is the colour of daylight after 10 µm of the crystal, with no loss to reflection.

Daylight that has passed 10 µm of the crystal has the CIELAB coordinates L* 0, a* 0, b* 0, which is black. With no shift it has L* 0, a* 0, b* 0, which is black. Daylight and the eye are the CIE's standards, D65 and the observer of 1931.

These are the most prominent peaks of the mean ε₂ between bands below 11 eV, after smoothing by 0.1 eV. The shares are those of the transitions within 0.25 eV of each, by the shells on which they start and end.

| Energy (eV) | ε₂ | Largest shares |
| --- | --- | --- |
| 1.04 | 10.45 | I p → W d 63% and I p → I p 27% |
| 4.02 | 8.17 | I p → I p 33%, I p → Bi p 29% and I p → W d 15% |
| 8.36 | 5.32 | I p → I d 43%, I p → I p 20% and I p → I s 9% |

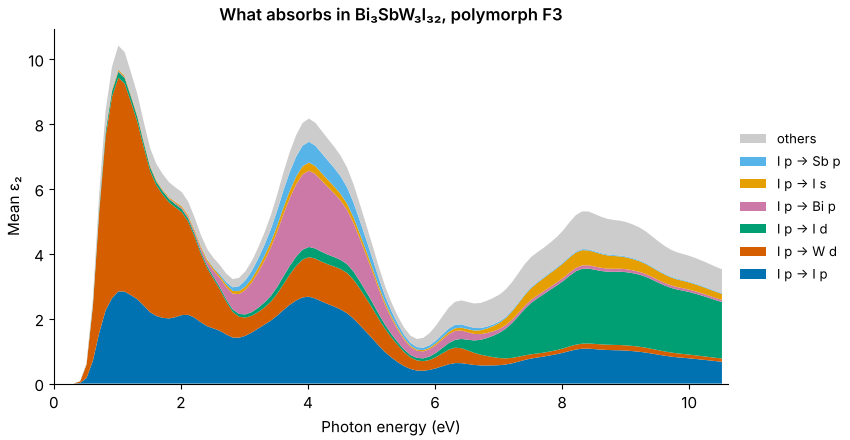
The mean ε₂, moved up by 0.27 eV to HSE06's gap, smoothed by 0.1 eV and split by the shells on which its transitions start and end. The shares are those at the coarser mesh's points, by the states' weights in the atoms' spheres.

#### Energy loss and films

A fast electron loses energy in proportion to −Im(1/ε), which peaks at a plasmon, where ε₁ passes through zero. A peak at which ε₁ stays far from zero comes from transitions between bands, and the main plasmon can lie above the range shown. Local fields, which are left out, move such peaks, and transitions above 30 eV count here only by their static part.

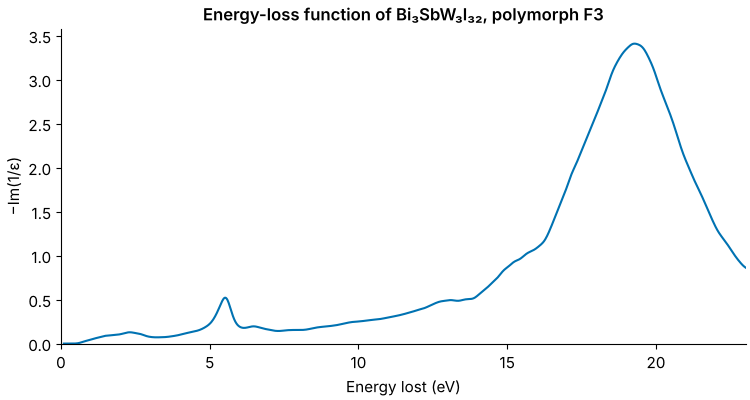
The loss function of the mean permittivity, as fast electrons would see it at small angles, moved up by 0.27 eV to HSE06's gap, smoothed by 0.1 eV.

| Peak (eV) | −Im(1/ε) | ε₁ there | ε₂ there |
| --- | --- | --- | --- |
| 5.52 | 0.52 | 0.34 | 1.64 |
| 19.28 | 3.41 | 0.08 | 0.27 |

A free-standing film of thickness d passes the share |(1 − r²) e^(iδ) / (1 − r² e^(2iδ))|² of the light, with r = (√ε − 1)/(√ε + 1) and δ = 2π √ε d/λ. The table gives it in %, for the mean permittivity.

| Wavelength (nm) | 50 nm | 200 nm | 1000 nm |
| --- | --- | --- | --- |
| 193 | 7.9 | 0.0 | 0.0 |
| 248 | 1.6 | 0.0 | 0.0 |
| 355 | 10.7 | 0.0 | 0.0 |
| 405 | 21.3 | 0.9 | 0.0 |
| 486 | 21.6 | 0.9 | 0.0 |
| 589 | 16.4 | 0.4 | 0.0 |
| 656 | 17.7 | 0.7 | 0.0 |
| 1064 | 17.0 | 1.5 | 0.0 |
| 1550 | 19.9 | 6.4 | 0.0 |
| 2500 | 59.0 | 26.2 | 84.6 |

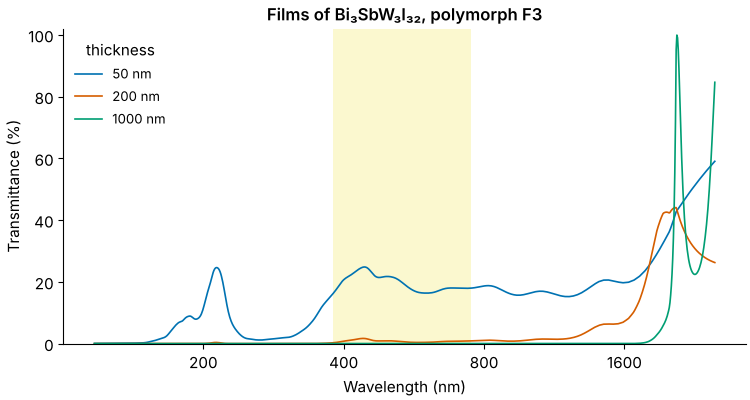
The transmittance of free-standing films of fine grains, with their interference fringes, moved up by 0.27 eV to HSE06's gap. Yellow marks the visible range.

#### Refractive index

Under the gap the principal indices are the roots of the tensor's eigenvalues, and the birefringence is the greatest less the least. The lattice's part, which lowers the index in the infrared, is left out.

| Wavelength (nm) | Least | Middle | Greatest | Mean | Birefringence |
| --- | --- | --- | --- | --- | --- |
| 2500 | 3.301 | 3.792 | 4.369 | 3.821 | 1.068 |
| 5000 | 3.218 | 3.532 | 3.934 | 3.561 | 0.717 |

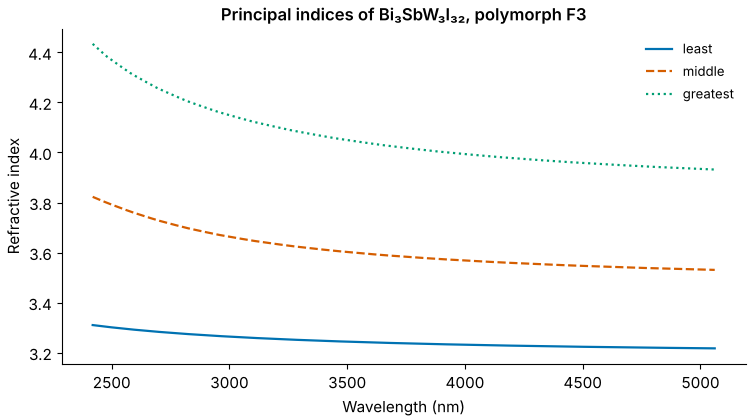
The three principal refractive indices where the crystal doesn't absorb by direct transitions, moved up by 0.27 eV to HSE06's gap. The lattice's part is left out.

#### Excitons

The gap is indirect, so this is the exciton between the two band edges, and not the one that light makes directly. The band structure's run gave the edges' curvatures along x, y and z, as inverse masses in units of the free electron's: 2.320, 2.698, 0.357 for holes and 0.850, 0.976, 0.173 for electrons. Their means are 1.792 and 0.666, so the reduced mass is μ = 1/(1.792 + 0.666) = 0.407. With the electronic permittivity ε = 12.35, the hydrogen model binds an exciton by 13.606 eV × μ/ε² = 36 meV, at a radius of 0.529 Å × ε/μ = 16.1 Å. The model leaves out the masses' anisotropy, and the lattice's own screening, which would lower the binding. kT at 300 K is 25.9 meV.

#### As a solar absorber

A film of thickness d with a mirror behind it absorbs the share 1 − exp(−2αd) of each energy in the standard spectrum AM1.5G (ASTM G173, 1000 W/m²), which gives its short-circuit current J. Its dark current is taken as the emission of a perfect absorber with its gap of 0.5365 eV, without spin–orbit coupling, at 300 K: J₀ = 2πq (kT)³ (x² + 2x + 2) exp(−x)/(h³c²) = 1.26e-04 mA/cm², with q the electron's charge and x the gap over kT. So a weak edge lowers the current, and isn't allowed to raise the open-circuit voltage, V = kT ln(J/J₀ + 1)/q. The efficiency is the greatest power on the diode's curve, J × V × the fill factor, over the sunlight's. All the sunlight above the gap would give 65.5 mA/cm² and 16.6%, which is Shockley and Queisser's limit. Defects, reflection and transport are left out.

| Thickness (nm) | J (mA/cm²) | Share of the light above the gap (%) | V (V) | Fill factor | Efficiency (%) |
| --- | --- | --- | --- | --- | --- |
| 50 | 50.11 | 76 | 0.333 | 0.740 | 12.4 |
| 100 | 58.26 | 89 | 0.337 | 0.742 | 14.6 |
| 200 | 60.85 | 93 | 0.338 | 0.743 | 15.3 |
| 500 | 61.56 | 94 | 0.339 | 0.743 | 15.5 |
| 1000 | 61.72 | 94 | 0.339 | 0.743 | 15.5 |
| 2000 | 61.79 | 94 | 0.339 | 0.743 | 15.5 |
| 5000 | 61.80 | 94 | 0.339 | 0.743 | 15.5 |

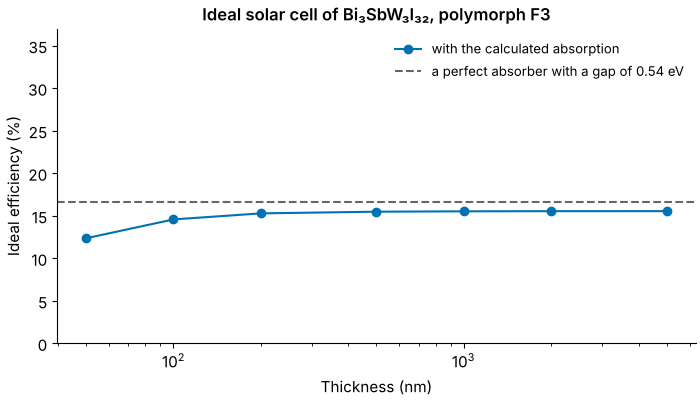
An ideal solar cell's efficiency against the film's thickness, with two passes of the light and a perfect absorber's dark current.

#### Error bars

Each value was found again from the coarser mesh's spectrum, and with the gap raised by its own error bar. Its error bar is the root of the sum of the two changes' squares. That covers the sampling of the Brillouin zone alone. The last column has each value with r²SCAN+rVV10's own gap, and so shows how much it hangs on the functional. Neither covers excitons, local fields or the lattice's motion.

|  | Finer mesh | Coarser mesh | Gap raised by its error bar | ± | With no shift |
| --- | --- | --- | --- | --- | --- |
| Mean electronic permittivity after the shift | 12.348 | 12.270 | 12.241 | 0.133 | 14.736 |
| Least principal permittivity | 10.203 | 10.099 | 10.143 | 0.121 | 11.414 |
| Greatest principal permittivity | 14.762 | 15.713 | 14.605 | 0.963 | 18.412 |
| Mean index at 2500 nm | 3.8206 | 3.7654 | 3.7836 | 0.0665 | – |
| Birefringence at 2500 nm without local fields | 1.0684 | 1.2387 | 1.0202 | 0.1769 | – |
| Energy at which absorption first reaches 1 per µm (eV) | 0.618 | 0.646 | 0.636 | 0.034 | 0.376 |
| Absorption 0.5 eV above the least direct gap (1/µm) | 17.69 | 18.93 | 17.97 | 1.27 | 13.14 |
| Absorption 1 eV above the least direct gap (1/µm) | 20.84 | 19.81 | 21.07 | 1.06 | 16.95 |
| Ideal solar efficiency of a 500 nm film (%) | 15.48 | 15.41 | 16.18 | 0.70 | – |
| Ideal solar efficiency of a 2 µm film (%) | 15.54 | 15.52 | 16.22 | 0.67 | – |
| Solar limit of a perfect absorber with the same gap (%) | 16.57 | 16.57 | 17.20 | 0.63 | – |
| Reflectance at 589 nm (%) | 24.48 | 24.99 | 24.63 | 0.52 | 21.03 |

The error bar of HSE06's gaps is the 0.0156 eV between its two meshes, and covers the mesh alone.

#### Limits

The least gap is 0.08 eV under the least direct one, and absorption between the two, which needs a phonon, is left out.

The shift rests on HSE06. Another hybrid can give another gap, which the error bars don't cover.

Local fields differ between the axes, so they can change the birefringence by far more than its error bar here. A self-consistent response to a field includes them, and this spectrum doesn't.

Gaussians at a few k-points give the absorption just above the edge as separate bumps, and what they spill under the least direct gap is cut from ε₂ but kept in ε₁. So the onset and any thin film's efficiency are rough.



Further known sources of error: the limited number of empty bands.

## Carrier masses of Bi3SbW3I32 (F3)

The bands are VASP's, in r²SCAN, with a Hubbard U where the polymorph has one.

The values are those of one ordering, F3-1, which stands for 90% of the polymorph at 300 K. The other orderings are left out, and so is the scattering by disorder.

### The bands

The cell, in Å, is the one relaxed in r²SCAN+rVV10, with 39 atoms. Tensors below are in its Cartesian frame, directions in square brackets are the nearest short multiples of its vectors, within 8°, and k-points are fractions of its reciprocal vectors.

```
   11.6878     0.0285     0.0235
   -5.7049    10.2580     0.0124
   -0.8508    -3.4411    13.3996
```

The density was found in r²SCAN without spin–orbit coupling, in VASP, with plane waves to 500 eV on a 3×3×2 mesh. rVV10, which serves the forces, is left out.

VASP printed these iterations, with the energy, its change and the residuals:

```
       N       E                     dE             d eps       ncg     rms          rms(c)
DAV:   1    -0.116236787137E+04   -0.11624E+04   -0.18320E+01  5760   0.182E+01    0.525E+01
DAV:   2    -0.116136037011E+04    0.10075E+01   -0.10795E+01  5700   0.125E+01    0.246E+01
DAV:   3    -0.116519285919E+04   -0.38325E+01   -0.35558E+01  5350   0.151E+01    0.408E+01
DAV:   4    -0.115775649325E+04    0.74364E+01   -0.11809E+01  5930   0.101E+01    0.102E+01
DAV:   5    -0.115582909136E+04    0.19274E+01   -0.46344E+00  5205   0.571E+00    0.703E+00
DAV:   6    -0.115600932712E+04   -0.18024E+00   -0.16420E+00  6670   0.351E+00    0.558E+00
DAV:   7    -0.115602212058E+04   -0.12793E-01   -0.20018E-01  5515   0.111E+00    0.455E+00
DAV:   8    -0.115595870401E+04    0.63417E-01   -0.49638E-02  6140   0.720E-01    0.272E+00
DAV:   9    -0.115592596964E+04    0.32734E-01   -0.11807E-01  5440   0.894E-01    0.202E+00
DAV:  10    -0.115591210496E+04    0.13865E-01   -0.62239E-02  6210   0.609E-01    0.938E-01
DAV:  11    -0.115591152336E+04    0.58160E-03   -0.20732E-02  4955   0.300E-01    0.709E-01
DAV:  12    -0.115591117953E+04    0.34382E-03   -0.32843E-03  6920   0.213E-01    0.590E-01
DAV:  13    -0.115591006604E+04    0.11135E-02   -0.10161E-03  4335   0.790E-02    0.434E-01
DAV:  14    -0.115591042656E+04   -0.36052E-03   -0.58589E-03  5230   0.188E-01    0.709E-01
DAV:  15    -0.115591019194E+04    0.23463E-03   -0.12123E-03  5280   0.101E-01    0.470E-01
DAV:  16    -0.115591015620E+04    0.35739E-04   -0.11544E-04  3020   0.445E-02    0.370E-01
DAV:  17    -0.115591008501E+04    0.71189E-04   -0.85571E-05  2545   0.633E-02    0.207E-01
DAV:  18    -0.115591006327E+04    0.21745E-04   -0.18778E-04  3080   0.840E-02    0.728E-02
DAV:  19    -0.115591008235E+04   -0.19082E-04   -0.10514E-04  2380   0.897E-02    0.739E-02
DAV:  20    -0.115591007181E+04    0.10541E-04   -0.67106E-05  2280   0.829E-02    0.597E-02
DAV:  21    -0.115591007414E+04   -0.23296E-05   -0.50767E-05  2145   0.730E-02
   1 F= -.11559101E+04 E0= -.11559101E+04  d E =-.529868E-16
```

Transport needs the bands' slopes within a few kT of each edge, which a uniform mesh smooths over where a valley is narrow. So the levels were found on a 4×4×4 mesh, and its spacing was then halved, up to three times, wherever a band bends sharply near an edge. That gave 150 distinct k-points, 36 of them on the uniform mesh. 28 valence and 9 conduction bands come within 1.2 eV of the edges, and BoltzTraP2 fitted each by a Fourier series that reaches 99 Å in real space. The density, the levels and the fit took 4445 s on 60 CPUs (AMD EPYC).

These are the levels in eV that VASP returned at those k-points, beginning with the nearest to either edge. V1 is the highest valence level and C1 the lowest conduction level.

| k | V3 | V2 | V1 | C1 | C2 | C3 |
| --- | --- | --- | --- | --- | --- | --- |
| (0.5, 0, 0.5) | 2.1317 | 2.1543 | 2.2897 | 2.6691 | 2.9192 | 3.0399 |
| (0, 0, 0.5) | 2.1749 | 2.2682 | 2.4001 | 2.8097 | 2.9899 | 3.0636 |
| (0.5, 0, 0.375) | 2.1316 | 2.1497 | 2.2802 | 2.6709 | 2.9201 | 3.0373 |
| (0, 0, 0.375) | 2.1735 | 2.2693 | 2.3955 | 2.8111 | 2.9939 | 3.0613 |
| (0.5, 0, 0.25) | 2.1328 | 2.1407 | 2.2564 | 2.6747 | 2.9224 | 3.0308 |
| (0.5, 0, 0.125) | 2.1306 | 2.1351 | 2.2296 | 2.6780 | 2.9250 | 3.0239 |
| (0.5, 0, 0) | 2.1258 | 2.1342 | 2.2170 | 2.6793 | 2.9263 | 3.0210 |
| (0.5, 0.5, 0.5) | 2.1206 | 2.1643 | 2.3259 | 2.6793 | 2.9483 | 3.0096 |
| (0.5, 0.5, 0.375) | 2.1046 | 2.1769 | 2.3178 | 2.6814 | 2.9497 | 3.0067 |
| (0, 0, 0.25) | 2.1704 | 2.2714 | 2.3865 | 2.8143 | 3.0029 | 3.0558 |
| (0.125, −0.125, −0.375) | 2.1666 | 2.2106 | 2.3843 | 2.8470 | 2.9612 | 3.0211 |
| (0.125, −0.125, 0.5) | 2.1582 | 2.2164 | 2.3841 | 2.8441 | 2.9599 | 3.0177 |
| (0.5, 0.5, 0.25) | 2.0841 | 2.1935 | 2.2994 | 2.6860 | 2.9526 | 2.9988 |
| (0, 0, 0.125) | 2.1679 | 2.2731 | 2.3796 | 2.8174 | 3.0121 | 3.0488 |
| (0.5, 0.5, 0.125) | 2.0867 | 2.2033 | 2.2829 | 2.6902 | 2.9541 | 2.9905 |
| (0.5, 0.5, 0) | 2.0943 | 2.2064 | 2.2766 | 2.6919 | 2.9539 | 2.9872 |
| (0, 0, 0) | 2.1671 | 2.2737 | 2.3773 | 2.8187 | 3.0168 | 3.0445 |
| (0.125, −0.125, −0.25) | 2.1593 | 2.2132 | 2.3767 | 2.8497 | 2.9667 | 3.0232 |
| (0.125, −0.125, 0.375) | 2.1411 | 2.2220 | 2.3751 | 2.8436 | 2.9648 | 3.0158 |
| (0, 0.5, 0.5) | 2.1213 | 2.1903 | 2.2845 | 2.6999 | 2.9888 | 2.9931 |
| (0.375, 0.125, −0.375) | 2.1231 | 2.1388 | 2.2725 | 2.7009 | 2.9004 | 2.9602 |
| (0, 0.5, 0.375) | 2.1249 | 2.1922 | 2.2821 | 2.7011 | 2.9886 | 2.9926 |
| (0.125, −0.125, −0.125) | 2.1439 | 2.2176 | 2.3679 | 2.8508 | 2.9734 | 3.0231 |
| (0.375, 0.125, −0.25) | 2.1128 | 2.1429 | 2.2480 | 2.7021 | 2.9023 | 2.9563 |
| (0, 0.5, 0.25) | 2.1330 | 2.1990 | 2.2754 | 2.7037 | 2.9846 | 2.9936 |
| (0.375, 0.125, 0.5) | 2.1258 | 2.1396 | 2.2855 | 2.7046 | 2.9009 | 2.9616 |
| (0.125, −0.125, 0.25) | 2.1284 | 2.2213 | 2.3648 | 2.8460 | 2.9729 | 3.0170 |
| (0, 0.5, 0.125) | 2.1387 | 2.2082 | 2.2671 | 2.7062 | 2.9795 | 2.9939 |
| (0, 0.5, 0) | 2.1392 | 2.2132 | 2.2626 | 2.7071 | 2.9770 | 2.9936 |
| (0.375, 0.125, −0.125) | 2.1057 | 2.1453 | 2.2257 | 2.7071 | 2.9060 | 2.9519 |
| (0.125, −0.125, 0) | 2.1310 | 2.2185 | 2.3618 | 2.8506 | 2.9786 | 3.0217 |
| (0.125, −0.125, 0.125) | 2.1271 | 2.2187 | 2.3601 | 2.8490 | 2.9787 | 3.0196 |
| (0.5, 0.375, 0.5) | 2.1078 | 2.1847 | 2.3056 | 2.7107 | 2.9072 | 2.9653 |
| (0.375, 0.125, 0.375) | 2.1154 | 2.1425 | 2.2819 | 2.7112 | 2.9039 | 2.9600 |
| (0.5, 0.375, −0.375) | 2.0862 | 2.2015 | 2.2988 | 2.7117 | 2.9091 | 2.9658 |
| (0.5, 0.375, 0.375) | 2.1254 | 2.1652 | 2.3001 | 2.7126 | 2.9092 | 2.9613 |
| (0.375, 0.125, 0) | 2.0998 | 2.1446 | 2.2232 | 2.7129 | 2.9095 | 2.9497 |
| (0.375, 0.5, 0.5) | 2.1101 | 2.1702 | 2.3130 | 2.7151 | 2.8926 | 2.9642 |
| (0.5, 0.375, −0.25) | 2.0699 | 2.2096 | 2.2840 | 2.7153 | 2.9123 | 2.9634 |
| (0.375, 0.5, −0.375) | 2.0903 | 2.1929 | 2.3095 | 2.7156 | 2.8930 | 2.9670 |
| (0.25, −0.25, 0.5) | 2.1290 | 2.1803 | 2.3538 | 2.8442 | 2.9027 | 3.0187 |
| (0.5, 0.375, 0.25) | 2.1338 | 2.1577 | 2.2882 | 2.7158 | 2.9134 | 2.9561 |
| (0.375, 0.125, 0.25) | 2.1011 | 2.1448 | 2.2645 | 2.7162 | 2.9079 | 2.9558 |
| (0.375, 0.125, 0.125) | 2.0958 | 2.1456 | 2.2410 | 2.7167 | 2.9104 | 2.9515 |
| (0.5, 0.125, 0.375) | 2.1157 | 2.1760 | 2.2603 | 2.7179 | 2.8833 | 2.9739 |
| (0, 0.125, 0.5) | 2.1773 | 2.2292 | 2.3515 | 2.8636 | 2.9494 | 3.0392 |
| (0.375, 0.5, 0.375) | 2.1195 | 2.1573 | 2.3011 | 2.7185 | 2.8949 | 2.9606 |
| (0.5, 0.375, 0.125) | 2.1311 | 2.1696 | 2.2785 | 2.7188 | 2.9152 | 2.9539 |
| (0.5, 0.125, 0.25) | 2.1176 | 2.1676 | 2.2411 | 2.7189 | 2.8866 | 2.9733 |
| (0.5, 0.375, −0.125) | 2.0833 | 2.2052 | 2.2738 | 2.7189 | 2.9137 | 2.9599 |
| (0.5, 0.125, 0.5) | 2.1120 | 2.1805 | 2.2662 | 2.7191 | 2.8812 | 2.9721 |
| (0, 0.125, 0.375) | 2.1729 | 2.2364 | 2.3504 | 2.8591 | 2.9511 | 3.0410 |
| (0.375, 0.5, −0.25) | 2.0796 | 2.2111 | 2.2921 | 2.7194 | 2.8949 | 2.9679 |
| (0.5, 0.375, 0) | 2.1127 | 2.1895 | 2.2734 | 2.7202 | 2.9143 | 2.9562 |
| (0.25, −0.25, −0.25) | 2.1329 | 2.1712 | 2.3487 | 2.8447 | 2.9140 | 3.0236 |
| (0.5, 0.125, 0.125) | 2.1166 | 2.1578 | 2.2192 | 2.7212 | 2.8892 | 2.9707 |
| (0.5, 0.125, −0.375) | 2.1089 | 2.1769 | 2.2559 | 2.7222 | 2.8811 | 2.9692 |
| (0.375, 0.5, 0.25) | 2.1082 | 2.1697 | 2.2825 | 2.7233 | 2.8981 | 2.9577 |
| (0.5, 0.125, 0) | 2.1148 | 2.1468 | 2.2087 | 2.7236 | 2.8892 | 2.9681 |
| (0.375, 0.5, −0.125) | 2.0848 | 2.2175 | 2.2725 | 2.7241 | 2.8964 | 2.9660 |
| (0.5, 0.125, −0.25) | 2.1093 | 2.1659 | 2.2355 | 2.7248 | 2.8831 | 2.9671 |
| (0, 0.125, −0.375) | 2.1720 | 2.2260 | 2.3446 | 2.8679 | 2.9520 | 3.0398 |
| (0.5, 0.125, −0.125) | 2.1124 | 2.1516 | 2.2158 | 2.7252 | 2.8865 | 2.9668 |
| (0, 0.125, 0.25) | 2.1629 | 2.2412 | 2.3428 | 2.8572 | 2.9543 | 3.0444 |
| (0.375, 0.5, 0.125) | 2.1058 | 2.1903 | 2.2682 | 2.7268 | 2.8988 | 2.9582 |
| (0.375, 0.5, 0) | 2.1003 | 2.2091 | 2.2638 | 2.7271 | 2.8975 | 2.9619 |
| (0.375, 0, −0.25) | 2.1227 | 2.1866 | 2.2333 | 2.7286 | 2.9317 | 3.0284 |
| (0.375, 0, −0.375) | 2.1309 | 2.1896 | 2.2542 | 2.7294 | 2.9298 | 3.0333 |
| (0.375, −0.375, 0.5) | 2.1227 | 2.1673 | 2.3314 | 2.7314 | 2.9362 | 3.0230 |
| (0, 0.125, −0.25) | 2.1605 | 2.2265 | 2.3370 | 2.8696 | 2.9573 | 3.0423 |
| (0.125, 0.375, −0.375) | 2.0974 | 2.1855 | 2.2737 | 2.7326 | 2.9264 | 2.9422 |
| (0.375, 0, −0.125) | 2.1178 | 2.1770 | 2.2135 | 2.7326 | 2.9343 | 3.0203 |
| (0.125, 0.375, 0.5) | 2.1014 | 2.1833 | 2.2834 | 2.7328 | 2.9307 | 2.9444 |
| (0.375, −0.375, −0.375) | 2.1254 | 2.1652 | 2.3300 | 2.7328 | 2.9369 | 3.0267 |
| (0, 0.125, 0.125) | 2.1521 | 2.2395 | 2.3364 | 2.8592 | 2.9573 | 3.0475 |
| (0.125, 0.5, 0.5) | 2.1001 | 2.2020 | 2.2743 | 2.7332 | 2.9182 | 2.9522 |
| (0.125, 0.375, −0.25) | 2.1074 | 2.1925 | 2.2607 | 2.7337 | 2.9281 | 2.9397 |
| (0.125, 0.5, −0.375) | 2.1071 | 2.2079 | 2.2702 | 2.7339 | 2.9147 | 2.9479 |
| (0.375, −0.375, 0.375) | 2.0978 | 2.1831 | 2.3193 | 2.7344 | 2.9379 | 3.0159 |
| (0.125, 0.375, 0.375) | 2.1133 | 2.1836 | 2.2849 | 2.7347 | 2.9366 | 2.9466 |
| (0.125, 0.5, 0.375) | 2.1096 | 2.2014 | 2.2709 | 2.7350 | 2.9224 | 2.9559 |
| (0.125, 0.375, −0.125) | 2.1200 | 2.2023 | 2.2513 | 2.7351 | 2.9321 | 2.9401 |
| (0.375, 0, 0.5) | 2.1349 | 2.1903 | 2.2627 | 2.7351 | 2.9290 | 3.0323 |
| (0, 0.125, 0) | 2.1472 | 2.2339 | 2.3337 | 2.8636 | 2.9603 | 3.0477 |
| (0, 0.125, −0.125) | 2.1511 | 2.2292 | 2.3335 | 2.8679 | 2.9611 | 3.0454 |
| (0.125, 0.375, 0) | 2.1210 | 2.2043 | 2.2538 | 2.7365 | 2.9334 | 2.9454 |
| (0.125, 0.375, 0.25) | 2.1186 | 2.1879 | 2.2781 | 2.7368 | 2.9373 | 2.9499 |
| (0.125, 0.5, −0.25) | 2.1227 | 2.2123 | 2.2620 | 2.7368 | 2.9133 | 2.9459 |
| (0.375, −0.375, −0.25) | 2.1136 | 2.1783 | 2.3180 | 2.7369 | 2.9384 | 3.0226 |
| (0.125, 0.375, 0.125) | 2.1171 | 2.1966 | 2.2661 | 2.7374 | 2.9351 | 2.9498 |
| (0.25, −0.375, 0.5) | 2.1243 | 2.1591 | 2.3315 | 2.8051 | 2.8865 | 2.9603 |
| (0.125, 0.5, 0.25) | 2.1249 | 2.2105 | 2.2619 | 2.7381 | 2.9245 | 2.9566 |
| (0.375, 0, 0) | 2.1153 | 2.1625 | 2.2123 | 2.7393 | 2.9358 | 3.0138 |
| (0.125, 0.5, −0.125) | 2.1296 | 2.2150 | 2.2561 | 2.7397 | 2.9147 | 2.9469 |
| (0.25, −0.25, 0) | 2.1211 | 2.1697 | 2.3298 | 2.8516 | 2.9162 | 3.0235 |
| (0.25, −0.25, 0.25) | 2.0938 | 2.1849 | 2.3295 | 2.8535 | 2.9055 | 3.0190 |
| (0.375, −0.375, 0.25) | 2.0821 | 2.1921 | 2.3025 | 2.7402 | 2.9400 | 3.0092 |
| (0.125, 0.5, 0.125) | 2.1334 | 2.2197 | 2.2543 | 2.7405 | 2.9227 | 2.9544 |
| (0.125, 0.5, 0) | 2.1329 | 2.2193 | 2.2535 | 2.7411 | 2.9186 | 2.9504 |
| (0.375, −0.375, −0.125) | 2.1188 | 2.1843 | 2.3046 | 2.7416 | 2.9387 | 3.0141 |
| (0.375, 0, 0.375) | 2.1266 | 2.1876 | 2.2576 | 2.7425 | 2.9297 | 3.0261 |
| (0.375, −0.375, 0.125) | 2.1024 | 2.1921 | 2.2935 | 2.7446 | 2.9398 | 3.0058 |
| (0.125, 0, 0.5) | 2.1867 | 2.2373 | 2.3249 | 2.8691 | 2.9647 | 3.0324 |
| (0.375, −0.375, 0) | 2.1209 | 2.1873 | 2.2956 | 2.7449 | 2.9386 | 3.0076 |
| (0.375, 0, 0.125) | 2.1093 | 2.1696 | 2.2243 | 2.7452 | 2.9346 | 3.0130 |
| (0.125, 0, −0.375) | 2.1865 | 2.2295 | 2.3240 | 2.8748 | 2.9672 | 3.0272 |
| (0, 0.375, 0.5) | 2.0958 | 2.2235 | 2.2759 | 2.7461 | 2.9808 | 2.9970 |
| (0, 0.375, −0.375) | 2.1028 | 2.2172 | 2.2720 | 2.7465 | 2.9801 | 2.9991 |
| (0.375, 0, 0.25) | 2.1134 | 2.1810 | 2.2425 | 2.7468 | 2.9319 | 3.0182 |
| (0, 0.375, 0.375) | 2.1019 | 2.2307 | 2.2750 | 2.7480 | 2.9826 | 2.9922 |
| (0, 0.375, −0.25) | 2.1211 | 2.2186 | 2.2659 | 2.7487 | 2.9804 | 2.9991 |
| (0.125, 0, 0.375) | 2.1794 | 2.2390 | 2.3203 | 2.8658 | 2.9652 | 3.0317 |
| (0.125, 0, −0.25) | 2.1795 | 2.2212 | 2.3191 | 2.8797 | 2.9699 | 3.0196 |
| (0.25, −0.375, 0.375) | 2.1251 | 2.1504 | 2.3190 | 2.8105 | 2.8880 | 2.9581 |
| (0, 0.375, 0.25) | 2.1112 | 2.2351 | 2.2679 | 2.7509 | 2.9834 | 2.9862 |
| (0, 0.375, −0.125) | 2.1318 | 2.2281 | 2.2586 | 2.7510 | 2.9782 | 2.9980 |
| (0.375, 0.375, −0.375) | 2.0821 | 2.2141 | 2.2567 | 2.7518 | 2.8391 | 2.8829 |
| (0, 0.375, 0) | 2.1280 | 2.2420 | 2.2494 | 2.7525 | 2.9760 | 2.9937 |
| (0.375, 0.375, 0.5) | 2.0882 | 2.2033 | 2.2619 | 2.7525 | 2.8400 | 2.8817 |
| (0, 0.375, 0.125) | 2.1187 | 2.2399 | 2.2566 | 2.7526 | 2.9784 | 2.9881 |
| (0.125, 0, 0.25) | 2.1642 | 2.2342 | 2.3144 | 2.8668 | 2.9674 | 3.0276 |
| (0.125, 0, −0.125) | 2.1649 | 2.2203 | 2.3137 | 2.8809 | 2.9706 | 3.0161 |
| (0.125, 0, 0.125) | 2.1527 | 2.2275 | 2.3106 | 2.8719 | 2.9685 | 3.0230 |
| (0.125, 0, 0) | 2.1542 | 2.2229 | 2.3103 | 2.8777 | 2.9694 | 3.0183 |
| (0.125, −0.375, 0.5) | 2.0904 | 2.2002 | 2.3024 | 2.8103 | 2.9071 | 2.9579 |
| (0.25, 0.25, −0.25) | 2.1002 | 2.1586 | 2.2484 | 2.7684 | 2.8636 | 2.9034 |
| (0, 0.25, 0.5) | 2.1187 | 2.2171 | 2.3010 | 2.8503 | 2.9460 | 3.0069 |
| (0.125, −0.375, 0.375) | 2.1090 | 2.1829 | 2.2972 | 2.8117 | 2.9127 | 2.9604 |
| (0, 0.25, −0.25) | 2.1340 | 2.1853 | 2.2956 | 2.8506 | 2.9464 | 3.0179 |
| (0.25, 0.375, −0.375) | 2.0941 | 2.1773 | 2.2606 | 2.7745 | 2.8436 | 2.8594 |
| (0.25, 0.25, 0) | 2.0841 | 2.1647 | 2.2371 | 2.7746 | 2.8753 | 2.9047 |
| (0.25, 0.25, 0.5) | 2.0877 | 2.1564 | 2.2812 | 2.7755 | 2.8643 | 2.9036 |
| (0.25, 0.375, 0.5) | 2.0808 | 2.1754 | 2.2688 | 2.7764 | 2.8444 | 2.8623 |
| (0, 0.25, 0) | 2.1328 | 2.2024 | 2.2912 | 2.8519 | 2.9386 | 3.0200 |
| (0, 0.25, 0.25) | 2.1200 | 2.2344 | 2.2905 | 2.8537 | 2.9377 | 3.0078 |
| (0.25, 0.25, 0.25) | 2.0941 | 2.1471 | 2.2707 | 2.7834 | 2.8762 | 2.9042 |
| (0.25, 0.5, 0.5) | 2.0762 | 2.1944 | 2.2822 | 2.7991 | 2.8173 | 2.9193 |
| (0.5, 0.25, 0.25) | 2.1144 | 2.1962 | 2.2368 | 2.7874 | 2.8330 | 2.9307 |
| (0.5, 0.25, 0.5) | 2.0913 | 2.2164 | 2.2522 | 2.7877 | 2.8320 | 2.9230 |
| (0.5, 0.25, 0) | 2.1085 | 2.1712 | 2.2351 | 2.7880 | 2.8362 | 2.9328 |
| (0.5, 0.25, −0.25) | 2.0735 | 2.2071 | 2.2381 | 2.7881 | 2.8366 | 2.9247 |
| (0.25, 0.5, −0.375) | 2.0875 | 2.2109 | 2.2782 | 2.7971 | 2.8179 | 2.9176 |
| (0.25, 0.5, 0.375) | 2.0918 | 2.1841 | 2.2725 | 2.8022 | 2.8220 | 2.9205 |
| (0.25, 0.5, −0.25) | 2.1013 | 2.2262 | 2.2612 | 2.7973 | 2.8233 | 2.9166 |
| (0.25, 0.5, 0) | 2.1153 | 2.2125 | 2.2455 | 2.8021 | 2.8351 | 2.9170 |
| (0.25, 0.5, 0.25) | 2.1161 | 2.1871 | 2.2561 | 2.8043 | 2.8294 | 2.9199 |
| (0.25, 0, 0.5) | 2.1503 | 2.2243 | 2.2577 | 2.8490 | 2.9653 | 2.9970 |
| (0.25, 0, −0.25) | 2.1424 | 2.1980 | 2.2562 | 2.8454 | 2.9580 | 3.0001 |
| (0.25, 0, 0.25) | 2.1279 | 2.2013 | 2.2547 | 2.8618 | 2.9654 | 2.9789 |
| (0.25, 0, 0) | 2.1295 | 2.1622 | 2.2507 | 2.8557 | 2.9588 | 2.9847 |

BoltzTraP2 returned 2.4001 eV for the valence band's top and 2.6695 eV for the conduction band's bottom. Their difference is a gap of 0.269 eV, against 0.361 eV in the run that relaxed the cell, which had rVV10 and other settings. A semilocal gap is too narrow, and a hybrid functional widens it by mixing in exact exchange. In separate runs in our DFT code, the dielectric-dependent hybrid of r²SCAN made this state's gap 0.294 eV wider than r²SCAN did, so for transport the two sides were moved that much further apart. That matters only for carriers that heat excites across it, and leaves the masses as they are.

A series can swing between its points, so 40 further k-points beside the edges were calculated and kept out of the fit:

| k | V1 calculated | V1 fitted | C1 calculated | C1 fitted |
| --- | --- | --- | --- | --- |
| (0.025, −0.007, 0.011) | 2.3747 | 2.3747 | 2.8209 | 2.8214 |
| (−0.026, 0.039, −0.028) | 2.3760 | 2.3754 | 2.8215 | 2.8224 |
| (−0.072, 0.024, 0.071) | 2.3608 | 2.3612 | 2.8368 | 2.8401 |
| (−0.191, 0.102, −0.057) | 2.3277 | 2.3216 | 2.8849 | 2.8732 |
| (0.025, −0.007, 0.261) | 2.3844 | 2.3838 | 2.8143 | 2.8144 |
| (−0.026, 0.039, 0.222) | 2.3853 | 2.3848 | 2.8179 | 2.8188 |
| (−0.072, 0.024, 0.321) | 2.3745 | 2.3754 | 2.8338 | 2.8366 |
| (−0.191, 0.102, 0.193) | 2.3386 | 2.3317 | 2.8862 | 2.8729 |
| (0.025, −0.007, −0.489) | 2.3973 | 2.3974 | 2.8123 | 2.8127 |
| (−0.026, 0.039, 0.472) | 2.3991 | 2.3987 | 2.8129 | 2.8140 |
| (−0.072, 0.024, −0.429) | 2.3795 | 2.3781 | 2.8251 | 2.8270 |
| (−0.191, 0.102, 0.443) | 2.3490 | 2.3395 | 2.8778 | 2.8673 |
| (0.275, −0.257, −0.489) | 2.3485 | 2.3467 | 2.8286 | 2.8350 |
| (0.224, −0.211, 0.472) | 2.3578 | 2.3575 | 2.8721 | 2.8570 |
| (0.178, −0.226, −0.429) | 2.3702 | 2.3715 | 2.8720 | 2.8564 |
| (0.059, −0.148, 0.443) | 2.3721 | 2.3712 | 2.8524 | 2.8541 |
| (0.275, −0.257, −0.239) | 2.3420 | 2.3404 | 2.8313 | 2.8355 |
| (0.224, −0.211, −0.278) | 2.3573 | 2.3566 | 2.8670 | 2.8574 |
| (0.178, −0.226, −0.179) | 2.3554 | 2.3575 | 2.8662 | 2.8589 |
| (0.059, −0.148, −0.307) | 2.3721 | 2.3698 | 2.8483 | 2.8508 |
| (−0.475, −0.007, 0.011) | 2.2167 | 2.2166 | 2.6811 | 2.6808 |
| (0.474, 0.039, −0.028) | 2.2174 | 2.2172 | 2.6815 | 2.6810 |
| (0.428, 0.024, 0.071) | 2.2221 | 2.2221 | 2.6963 | 2.6949 |
| (0.309, 0.102, −0.057) | 2.2173 | 2.2236 | 2.7505 | 2.7536 |
| (−0.475, −0.007, 0.261) | 2.2571 | 2.2563 | 2.6743 | 2.6741 |
| (0.474, 0.039, 0.222) | 2.2529 | 2.2521 | 2.6793 | 2.6787 |
| (0.428, 0.024, 0.321) | 2.2684 | 2.2688 | 2.6938 | 2.6924 |
| (0.309, 0.102, 0.193) | 2.2450 | 2.2488 | 2.7626 | 2.7651 |
| (−0.475, −0.007, −0.489) | 2.2888 | 2.2887 | 2.6715 | 2.6712 |
| (0.474, 0.039, 0.472) | 2.2892 | 2.2890 | 2.6720 | 2.6715 |
| (0.428, 0.024, −0.429) | 2.2797 | 2.2789 | 2.6837 | 2.6824 |
| (0.309, 0.102, 0.443) | 2.2699 | 2.2723 | 2.7532 | 2.7555 |
| (−0.475, 0.493, 0.261) | 2.3023 | 2.3024 | 2.6867 | 2.6864 |
| (0.474, −0.461, 0.222) | 2.2935 | 2.2938 | 2.6914 | 2.6900 |
| (0.428, −0.476, 0.321) | 2.3058 | 2.3064 | 2.6963 | 2.6927 |
| (0.309, −0.398, 0.193) | 2.2926 | 2.2931 | 2.7736 | 2.7760 |
| (−0.475, 0.493, −0.489) | 2.3256 | 2.3257 | 2.6808 | 2.6802 |
| (0.474, −0.461, 0.472) | 2.3251 | 2.3254 | 2.6834 | 2.6823 |
| (0.428, −0.476, −0.429) | 2.3242 | 2.3251 | 2.6917 | 2.6887 |
| (0.309, −0.398, 0.443) | 2.3259 | 2.3263 | 2.7616 | 2.7649 |

Over all the bands, weighted by how near each level is to its edge, the root mean square miss is 3.5 meV. The series doesn't overshoot the calculated edges.

### Valleys and band edges

A valley is a minimum of a band's distance from the gap. Minima with a barrier of under 15 meV between them count as one valley, which is placed at a point of symmetry if it holds one, and its depth is that of its lowest point. These lie within 0.3 eV of their edge. Copies are those that symmetry makes, less any that are joined in that way, and more copies or bands hold more carriers at the same energy.

| Carriers | k | Depth (eV) | Copies | Bands |
| --- | --- | --- | --- | --- |
| holes | (0, 0, 0.5) | 0.000 | 1 | 1 |
| holes | (0, 0, 0) | 0.126 | 1 | 1 |
| holes | (0, 0, 0.5) | 0.210 | 1 | 1 |
| holes | (0, 0, 0.5) | 0.239 | 1 | 1 |
| holes | (0, 0.5, 0) | 0.300 | 1 | 1 |
| electrons | (0.5, 0, 0.5) | 0.000 | 1 | 1 |
| electrons | (0.5, 0.5, 0.5) | 0.010 | 1 | 1 |
| electrons | (0, 0.5, 0.5) | 0.031 | 1 | 1 |
| electrons | (0.333, 0.361, 0.222) | 0.134 | 2 | 1 |
| electrons | (0, 0, 0.5) | 0.141 | 1 | 1 |

The highest valence band is 0.19 eV wide among the calculated points, and the lowest conduction band 0.21 eV.

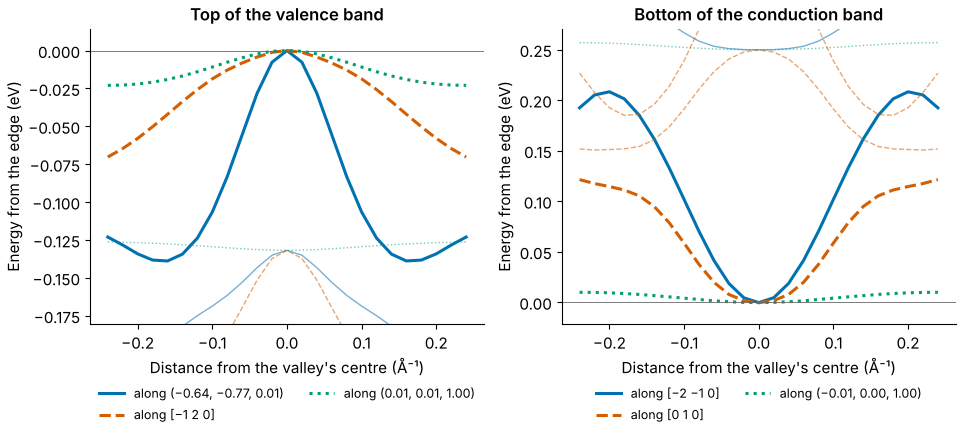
The interpolated bands of Bi3SbW3I32 (F3) near each edge, in r²SCAN, along the three principal axes of that side's conductivity. Thick lines are the band at the edge, and thin ones any of the next three that come into view. The two panels have their own scales.

The band at the holes' edge, in eV from that edge, through k = (0, 0, 0.5):

| Distance (Å⁻¹) | Along (−0.64, −0.77, 0.01) | Along [−1 2 0] | Along (0.01, 0.01, 1.00) |
| --- | --- | --- | --- |
| −0.24 | −0.1231 | −0.0703 | −0.0230 |
| −0.22 | −0.1284 | −0.0647 | −0.0228 |
| −0.20 | −0.1342 | −0.0580 | −0.0221 |
| −0.18 | −0.1383 | −0.0503 | −0.0209 |
| −0.16 | −0.1389 | −0.0421 | −0.0191 |
| −0.14 | −0.1344 | −0.0337 | −0.0168 |
| −0.12 | −0.1238 | −0.0258 | −0.0140 |
| −0.10 | −0.1066 | −0.0187 | −0.0109 |
| −0.08 | −0.0832 | −0.0129 | −0.0077 |
| −0.06 | −0.0556 | −0.0082 | −0.0048 |
| −0.04 | −0.0282 | −0.0043 | −0.0022 |
| −0.02 | −0.0077 | −0.0012 | −0.0005 |
| 0.00 | 0.0000 | 0.0000 | 0.0000 |
| 0.02 | −0.0077 | −0.0012 | −0.0005 |
| 0.04 | −0.0282 | −0.0043 | −0.0022 |
| 0.06 | −0.0556 | −0.0082 | −0.0048 |
| 0.08 | −0.0832 | −0.0129 | −0.0077 |
| 0.10 | −0.1066 | −0.0187 | −0.0109 |
| 0.12 | −0.1238 | −0.0258 | −0.0140 |
| 0.14 | −0.1344 | −0.0337 | −0.0168 |
| 0.16 | −0.1389 | −0.0421 | −0.0191 |
| 0.18 | −0.1383 | −0.0503 | −0.0209 |
| 0.20 | −0.1342 | −0.0580 | −0.0221 |
| 0.22 | −0.1284 | −0.0647 | −0.0228 |
| 0.24 | −0.1231 | −0.0703 | −0.0230 |

Its rise is its mean move away from the gap at ±0.04 Å⁻¹, and a parabola has m/mₑ = 3.81 eV Å² × k² over that rise. These masses are the fitted series' at this one point, and the next section's average over all the warm carriers. A rise that is smaller than the fit's miss of 3.5 meV gives only a rough one.

| Along | Rise (meV) | Mass (mₑ) |
| --- | --- | --- |
| (−0.64, −0.77, 0.01) | 28.20 | 0.22 |
| [−1 2 0] | 4.30 | 1.4 |
| (0.01, 0.01, 1.00) | 2.20 | 2.8 |

The band at the electrons' edge, in eV from that edge, through k = (0.5, 0, 0.5):

| Distance (Å⁻¹) | Along [−2 −1 0] | Along [0 1 0] | Along (−0.01, 0.00, 1.00) |
| --- | --- | --- | --- |
| −0.24 | 0.1923 | 0.1213 | 0.0098 |
| −0.22 | 0.2050 | 0.1174 | 0.0097 |
| −0.20 | 0.2082 | 0.1144 | 0.0093 |
| −0.18 | 0.2012 | 0.1110 | 0.0086 |
| −0.16 | 0.1849 | 0.1052 | 0.0077 |
| −0.14 | 0.1615 | 0.0947 | 0.0065 |
| −0.12 | 0.1330 | 0.0787 | 0.0053 |
| −0.10 | 0.1017 | 0.0585 | 0.0040 |
| −0.08 | 0.0701 | 0.0374 | 0.0027 |
| −0.06 | 0.0413 | 0.0197 | 0.0014 |
| −0.04 | 0.0186 | 0.0077 | 0.0005 |
| −0.02 | 0.0044 | 0.0015 | −0.0002 |
| 0.00 | −0.0004 | −0.0004 | −0.0004 |
| 0.02 | 0.0044 | 0.0015 | −0.0002 |
| 0.04 | 0.0186 | 0.0077 | 0.0005 |
| 0.06 | 0.0413 | 0.0197 | 0.0014 |
| 0.08 | 0.0701 | 0.0374 | 0.0027 |
| 0.10 | 0.1017 | 0.0585 | 0.0040 |
| 0.12 | 0.1330 | 0.0787 | 0.0053 |
| 0.14 | 0.1615 | 0.0947 | 0.0065 |
| 0.16 | 0.1849 | 0.1052 | 0.0077 |
| 0.18 | 0.2012 | 0.1110 | 0.0086 |
| 0.20 | 0.2082 | 0.1144 | 0.0093 |
| 0.22 | 0.2050 | 0.1174 | 0.0097 |
| 0.24 | 0.1923 | 0.1213 | 0.0098 |

Its rises and masses are found in the same way. A rise that is smaller than the fit's miss gives only a rough mass.

| Along | Rise (meV) | Mass (mₑ) |
| --- | --- | --- |
| [−2 −1 0] | 19.00 | 0.32 |
| [0 1 0] | 8.10 | 0.75 |
| (−0.01, 0.00, 1.00) | 0.90 | 6.8 |

### Effective masses

The mass that counts for conduction averages over every valley and band that the carriers occupy. With one time τ between collisions, σ = ne²τ/m, so the calculated σ/τ and n give the tensor 1/m without any knowledge of τ.

For holes at 300 K, BoltzTraP2 returned these densities and conductivities, with σ/τ in 10¹⁶ S/(m s):

| Fermi level into the band (eV) | Holes per cm³ | xx | xy | xz | yy | yz | zz |
| --- | --- | --- | --- | --- | --- | --- | --- |
| −0.220 | 1.01×10¹⁶ | 0.0301 | 0.0259 | −0.0004 | 0.0390 | −0.0005 | 0.0024 |
| −0.200 | 2.19×10¹⁶ | 0.0652 | 0.0560 | −0.0009 | 0.0846 | −0.0011 | 0.0053 |
| −0.180 | 4.74×10¹⁶ | 0.1412 | 0.1215 | −0.0019 | 0.1833 | −0.0023 | 0.0115 |
| −0.160 | 1.03×10¹⁷ | 0.3059 | 0.2632 | −0.0041 | 0.3972 | −0.0050 | 0.0248 |
| −0.140 | 2.22×10¹⁷ | 0.6624 | 0.5699 | −0.0089 | 0.8602 | −0.0108 | 0.0538 |
| −0.120 | 4.81×10¹⁷ | 1.4326 | 1.2325 | −0.0193 | 1.8607 | −0.0235 | 0.1164 |
| −0.100 | 1.04×10¹⁸ | 3.0903 | 2.6586 | −0.0414 | 4.0152 | −0.0508 | 0.2510 |
| −0.080 | 2.24×10¹⁸ | 6.6294 | 5.7031 | −0.0881 | 8.6198 | −0.1097 | 0.5387 |
| −0.060 | 4.79×10¹⁸ | 14.0573 | 12.0928 | −0.1835 | 18.3067 | −0.2363 | 1.1431 |
| −0.040 | 1.01×10¹⁹ | 29.1190 | 25.0475 | −0.3662 | 38.0457 | −0.5052 | 2.3731 |
| −0.020 | 2.08×10¹⁹ | 57.7286 | 49.6477 | −0.6753 | 75.9211 | −1.0623 | 4.7371 |
| 0.000 | 4.09×10¹⁹ | 106.3560 | 91.4341 | −1.0942 | 141.6080 | −2.1618 | 8.9108 |
| +0.020 | 7.57×10¹⁹ | 176.5700 | 151.7080 | −1.4866 | 240.1710 | −4.1541 | 15.6123 |

Between those rows, the 1.0×10¹⁷ holes per cm³ of a net doping of 10¹⁷ have this σ/τ, in the same unit:

```
    0.2981     0.2564    -0.0040
    0.2564     0.3870    -0.0049
   -0.0040    -0.0049     0.0242
```

Dividing by ne²/mₑ = 0.2818, also in that unit, gives 1/m in 1/mₑ:

```
    1.058     0.910    -0.014
    0.910     1.373    -0.017
   -0.014    -0.017     0.086
```

Its principal masses are 0.47 along (0.64, 0.77, −0.01), 3.4 along [1 −2 0] and 12 along (0.01, 0.01, 1.00). The conductivity mass of grains side by side is their harmonic mean, 1.19 mₑ. The Fermi level lies 0.161 eV from the edge, inside the gap, where one parabolic band of free electrons would hold 5.01×10¹⁶ per cm³. The density-of-states mass is therefore (1.00×10¹⁷/5.01×10¹⁶)^(2/3) = 1.58 mₑ.

With four different tenths of the k-points left out of the fit, though never the two at the edges, the conductivity mass is 1.204, 1.192, 1.199 and 1.215. Its largest change, 0.023 mₑ, is taken as the error from the sampling.

For electrons at 300 K, BoltzTraP2 returned these densities and conductivities, with σ/τ in 10¹⁶ S/(m s):

| Fermi level into the band (eV) | Electrons per cm³ | xx | xy | xz | yy | yz | zz |
| --- | --- | --- | --- | --- | --- | --- | --- |
| −0.223 | 1.38×10¹⁶ | 0.0692 | 0.0077 | 0.0005 | 0.0631 | 0.0002 | 0.0007 |
| −0.203 | 2.99×10¹⁶ | 0.1501 | 0.0168 | 0.0012 | 0.1368 | 0.0004 | 0.0014 |
| −0.183 | 6.47×10¹⁶ | 0.3252 | 0.0364 | 0.0025 | 0.2965 | 0.0008 | 0.0031 |
| −0.163 | 1.40×10¹⁷ | 0.7047 | 0.0788 | 0.0054 | 0.6426 | 0.0018 | 0.0067 |
| −0.143 | 3.04×10¹⁷ | 1.5263 | 0.1706 | 0.0118 | 1.3917 | 0.0038 | 0.0146 |
| −0.123 | 6.58×10¹⁷ | 3.3028 | 0.3690 | 0.0254 | 3.0116 | 0.0083 | 0.0315 |
| −0.103 | 1.42×10¹⁸ | 7.1326 | 0.7958 | 0.0547 | 6.5041 | 0.0179 | 0.0679 |
| −0.083 | 3.06×10¹⁸ | 15.3374 | 1.7060 | 0.1167 | 13.9871 | 0.0382 | 0.1454 |
| −0.063 | 6.54×10¹⁸ | 32.6855 | 3.6131 | 0.2448 | 29.8134 | 0.0807 | 0.3070 |
| −0.043 | 1.38×10¹⁹ | 68.3918 | 7.4686 | 0.4959 | 62.4074 | 0.1658 | 0.6306 |
| −0.023 | 2.81×10¹⁹ | 138.1750 | 14.7699 | 0.9436 | 126.1960 | 0.3245 | 1.2313 |
| −0.003 | 5.48×10¹⁹ | 262.7960 | 27.2509 | 1.6271 | 240.4490 | 0.5891 | 2.2163 |
| +0.017 | 9.94×10¹⁹ | 456.9970 | 46.0879 | 2.4768 | 419.4710 | 0.9721 | 3.5906 |

Between those rows, the 1.0×10¹⁷ electrons per cm³ of a net doping of 10¹⁷ have this σ/τ, in the same unit:

```
    0.5023     0.0562     0.0039
    0.0562     0.4580     0.0013
    0.0039     0.0013     0.0048
```

Dividing by ne²/mₑ = 0.2818, also in that unit, gives 1/m in 1/mₑ:

```
    1.782     0.199     0.014
    0.199     1.625     0.004
    0.014     0.004     0.017
```

Its principal masses are 0.52 along [2 1 0], 0.67 along [0 1 0] and over 30 along (−0.01, 0.00, 1.00). The conductivity mass of grains side by side is their harmonic mean, 0.876 mₑ. The Fermi level lies 0.172 eV from the edge, inside the gap, where one parabolic band of free electrons would hold 3.21×10¹⁶ per cm³. The density-of-states mass is therefore (1.00×10¹⁷/3.21×10¹⁶)^(2/3) = 2.13 mₑ.

With four different tenths of the k-points left out of the fit, though never the two at the edges, the conductivity mass is 0.8683, 0.8803, 0.8675 and 0.8720. Its largest change, 0.0085 mₑ, is taken as the error from the sampling. BoltzTraP2's four fits and sums, for both carriers, took 8 s on 4 CPUs (AMD EPYC).

Hotter carriers reach further from the edge, where a band is no longer a parabola and other valleys begin:

| Carriers | T (K) | Lightest | Middle | Heaviest | Conductivity mass | Density-of-states mass |
| --- | --- | --- | --- | --- | --- | --- |
| holes | 300 | 0.467 | 3.42 | 11.7 | 1.19 | 1.58 |
| holes | 600 | 1.14 | 6.11 | 17.8 | 2.74 | 2.06 |
| holes | 900 | 2.21 | 8.87 | 24.3 | 4.94 | 2.38 |
| electrons | 300 | 0.521 | 0.671 | over 30 | 0.876 | 2.13 |
| electrons | 600 | 0.817 | 1.06 | over 30 | 1.38 | 2.22 |
| electrons | 900 | 1.22 | 1.59 | over 30 | 2.06 | 2.27 |

### The undoped crystal

A band holds carriers as N = 2(m kT/2πħ²)^(3/2) levels at its edge would, with m the density-of-states mass above. Heat then excites nᵢ = √(N_c N_v) exp(−E_g/2kT) of each kind. The gap is 0.269 + 0.294 = 0.563 eV, with the correction from the dielectric-dependent hybrid of r²SCAN, and is kept at its value for atoms at rest. Hybrids differ in how much exact exchange they mix in, and so in the gap. In the calculation of this polymorph's optics, HSE06 widens it by 0.536 − 0.271 = 0.265 eV. That would multiply nᵢ at 300 K by exp((0.294 − 0.265) eV/2kT), which is about 1.8. That the two agree doesn't bound the gap's error.

| T (K) | N_c (per cm³) | N_v (per cm³) | E_g/2kT | nᵢ (per cm³) | Fermi level above the valence top (eV) |
| --- | --- | --- | --- | --- | --- |
| 300 | 7.82×10¹⁹ | 5.01×10¹⁹ | 10.90 | 1.16×10¹⁵ | 0.276 |
| 600 | 2.34×10²⁰ | 2.10×10²⁰ | 5.45 | 9.55×10¹⁷ | 0.279 |
| 900 | 4.45×10²⁰ | 4.79×10²⁰ | 3.63 | 1.22×10¹⁹ | 0.285 |

### The Hall effect

With one kind of carrier alone, a Hall measurement gives n/r in place of the carriers' density n. With one time between collisions, the factor r is 1 for a single parabolic band, and departs from it where bands are warped or where light and heavy carriers conduct together. The sums were taken on a mesh of 49×49×45. For each carrier, S is the sum of v²(−∂f/∂E) along an axis, in 1/mₑ, and A is that of the slopes times the band's curvature in the plane of two axes, in 1/mₑ². For a field along axis 3, r₃ = A₁₂/(S₁S₂), and likewise for the others. None is given where the carriers would have to move along an axis with a mass over 3, since they would hop. A time that changes with energy would raise r. The fit and these sums took 9 s on 16 CPUs (AMD EPYC).

For electrons, axes 1, 2 and 3 lie along [−2 −1 0], [0 1 0] and (−0.01, 0.00, 1.00).

| T (K) | Per cm³ | S₁ | S₂ | S₃ | A₂₃ | A₁₃ | A₁₂ | r₃ |
| --- | --- | --- | --- | --- | --- | --- | --- | --- |
| 300 | 10¹⁷ | 1.918 | 1.489 | 0.01692 | 0.02526 | 0.02482 | 2.785 | 0.97 |
| 300 | 10¹⁹ | 1.900 | 1.481 | 0.01636 | 0.02414 | 0.02338 | 2.749 | 0.98 |
| 300 | 10²⁰ | 1.742 | 1.387 | 0.01276 | 0.01594 | 0.01411 | 2.399 | 0.99 |
| 600 | 10¹⁷ | 1.225 | 0.9468 | 0.009605 | 0.009090 | 0.009561 | 1.411 | 1.22 |
| 600 | 10¹⁹ | 1.215 | 0.9391 | 0.009503 | 0.008865 | 0.009350 | 1.392 | 1.22 |
| 600 | 10²⁰ | 1.129 | 0.8703 | 0.008703 | 0.007101 | 0.007778 | 1.223 | 1.25 |
| 900 | 10¹⁷ | 0.8270 | 0.6325 | 0.007014 | 0.004681 | 0.005779 | 0.8055 | 1.54 |
| 900 | 10¹⁹ | 0.8218 | 0.6283 | 0.006977 | 0.004611 | 0.005719 | 0.7969 | 1.54 |
| 900 | 10²⁰ | 0.7762 | 0.5920 | 0.006661 | 0.004038 | 0.005235 | 0.7228 | 1.57 |

### Limits

A mass's error bar is its largest change when a tenth of the k-points is left out of the fit. That covers the sampling alone, and not the functional or the model. Along [1 −2 0] and (0.01, 0.01, 1.00) the holes' mass is over 3, so their motion that way would be by hopping, and band transport's values along it aren't to be believed. Along (−0.01, 0.00, 1.00) the electrons' mass is over 3, so their motion that way would be by hopping, and band transport's values along it aren't to be believed. Spin–orbit coupling is left out of F3-1, though heavy elements make up much of a band edge in the run that relaxed the cell, so that side's mass is uncertain. No Boltzmann mobility is given. The least direct gap is under 0.5 eV in the r²SCAN+rVV10 run that relaxed the cell, so the lightest mass is probably too small. Whether the crystal can be doped is a question for its defects.
